# Simulated properties of Ba2AuF7, polymorph S8

The nominal charges in Ba2AuF7 are Ba +2, Au +3 and F -1. A structure search gave the polymorphs and their orderings their names. “The learned potential” is the interatomic potential of that search. Our DFT code, like VASP, is a plane-wave DFT code. These logs supplement a report on the compound, whose other calculations supply the inputs that aren't derived here.

S8, an ordered state, as relaxed in r²SCAN+rVV10 with no U, in fractional coordinates:
P-1; a 7.699, b 12.077, c 12.202, α 65.6, β 75.7, γ 73.7
Ba 2i 0.519 0.831 0.830
Ba 2i 0.020 0.001 0.668
Ba 2i 0.544 0.163 0.496
Ba 2i 0.018 0.315 0.337
Ba 2i 0.987 0.345 0.000
Ba 2i 0.486 0.507 0.841
Au 2i 0.503 0.834 0.163
Au 1a 0.000 0.000 0.000
Au 2i 0.004 0.339 0.662
Au 1h 0.500 0.500 0.500
F 2i 0.860 0.816 0.816
F 2i 0.384 0.980 0.639
F 2i 0.631 0.744 0.056
F 2i 0.131 0.885 0.920
F 2i 0.881 0.094 0.857
F 2i 0.370 0.029 0.925
F 2i 0.233 0.767 0.721
F 2i 0.815 0.939 0.565
F 2i 0.834 0.195 0.528
F 2i 0.371 0.298 0.312
F 2i 0.623 0.072 0.735
F 2i 0.153 0.221 0.590
F 2i 0.888 0.425 0.517
F 2i 0.390 0.355 0.584
F 2i 0.622 0.304 0.752
F 2i 0.117 0.255 0.808
F 2i 0.860 0.458 0.736
F 2i 0.378 0.569 0.623
F 2i 0.642 0.348 0.027
F 2i 0.136 0.528 0.850
F 2i 0.257 0.421 0.077
Ba has 9 or 10 F at 2.51–3.07 Å (uncounted ones from 3.12); Au has 4 F at 1.93–1.94 Å.
By those neighbours, the Ba polyhedra share corners, edges and faces with one another and form sheets; no two Au share an anion. All the bonds between cations and anions together form a three-dimensional network.

A calculation below may use another cell or other axes, or relax the structure again.

## Magnetism of Ba2AuF7, polymorph S8

These runs look for the magnetic ground state. They fix a Hubbard U, try several fillings of the open shells, and go on to compare spin orders where there are any to compare.

Starting structure, polymorph S8, as r²SCAN+rVV10 relaxed it
atoms  volume (Å³ an atom)
60     16.336

Our DFT code, linear response in r²SCAN+U, polymorph S8, in a first state, with U in = Au 4.0 eV, cell repeated 1×1×1
Crystal: 60 atoms, lattice volume = 980.156 Å³
Au (atom 54 and its equivalents): n₀ = 8.8576, χ₀ = -0.1187 eV⁻¹, χ = -0.0847 eV⁻¹, U = 3.383 eV
Au (atom 55 and its equivalents): n₀ = 8.8557, χ₀ = -0.1175 eV⁻¹, χ = -0.0842 eV⁻¹, U = 3.357 eV
Au (atom 57 and its equivalents): n₀ = 8.8534, χ₀ = -0.1176 eV⁻¹, χ = -0.0843 eV⁻¹, U = 3.359 eV
Au (atom 58 and its equivalents): n₀ = 8.8517, χ₀ = -0.1169 eV⁻¹, χ = -0.0840 eV⁻¹, U = 3.346 eV

U by element, polymorph S8. The U used comes from the state before the last search, as the mean over that element's sites, and the last column is how far it moves when recalculated in that search's lowest state
element  U used (eV)  from             change (eV)
Au       3.36         linear response  no usable value

Occupation-matrix control in r²SCAN+U, polymorph S8, Au with 8 electrons: 12 of 12 starts converged, and the lowest 12 end within 1 meV an ion of each other
above lowest (eV an ion)  gap (eV)  moments (μB)
0.0000                    2.59      Au |m| 0.00 to 0.00

Our DFT code, U-ramping in r²SCAN+U, polymorph S8 (some columns)
ramp step   1: up U = 0.0000 eV  F+E_penalty+E_count = -184624.22498669 eV  (n_scf = 21, accepted)
ramp step   2: up U = 0.2500 eV  F+E_penalty+E_count = -184623.73775671 eV  (n_scf = 8, accepted)
ramp step   3: up U = 0.5000 eV  F+E_penalty+E_count = -184623.25254326 eV  (n_scf = 8, accepted)
ramp step   4: up U = 1.0000 eV  F+E_penalty+E_count = -184622.28797607 eV  (n_scf = 9, accepted)
ramp step   5: up U = 1.5000 eV  F+E_penalty+E_count = -184621.33091593 eV  (n_scf = 9, accepted)
ramp step   6: up U = 2.2500 eV  F+E_penalty+E_count = -184619.90863466 eV  (n_scf = 9, accepted)
ramp step   7: up U = 3.0000 eV  F+E_penalty+E_count = -184618.50133338 eV  (n_scf = 9, accepted)
ramp step   8: up U = 3.3600 eV  F+E_penalty+E_count = -184617.83084082 eV  (n_scf = 9, accepted)

The routes to the ground state at that U, polymorph S8. Each is named for its start, which the run is free to leave. The fillings tried have the nominal charge's count of electrons, or one within an electron of it. Where none of them beat the state that the search began with, an element's lowest filling is that state's
route                          E (eV)         gap (eV)  moments (μB)
lowest of all                  -184617.83084  2.591     Au -0.00,-0.00,-0.00,-0.00,-0.00,-0.00
each element's lowest filling  -184617.83082  2.587     Au +0.00,+0.00,+0.00,+0.00,+0.00,+0.00
Our code's search              -184617.83084  2.591     Au +0.00,+0.00,+0.00,+0.00,+0.00,+0.00
U-ramping                      -184617.83084  2.591     Au -0.00,-0.00,-0.00,-0.00,-0.00,-0.00

### Limits

An order is the lowest only among the collinear ones that were tried, and on the one state of the open shells that they started from. Any temperature is for classical spins with fitted couplings. For an open f shell that isn't half filled, those leave out the shell's large anisotropy, and the temperature is no prediction.

## Thermal expansion and heat capacity of polymorph S8

The phonons here are calculated in the learned interatomic potential that was used for the structure search.

A harmonic crystal doesn't expand. A real one does because its frequencies change with strain, so that straining it can lower the phonons' free energy at the cost of some elastic energy. Two routes are taken. The first expands to first order about the static structure, which gives every direction. The second finds the least of the free energy over several volumes, which also gives the bulk modulus against temperature, but it keeps the static shape of the cell at each volume. Neither includes the change of frequency that the phonons' own amplitudes bring.

### Polymorph S8

The structure (P-1, 60 atoms) was taken from DFT and relaxed again in the learned potential, since phonons need a structure at rest in the forces that are used. Its volume went from 16.336 to 16.367 Å³ per atom, a change of 0.2%, and the furthest that an atom moved within the cell was 0.100 Å. The conventional cell is then a = 7.661, b = 12.112 and c = 12.255 Å, with α = 65.5°, β = 75.9° and γ = 73.6°.

The force constants come from moving each of the 60 atoms of the primitive cell by ±0.02 Å along three axes, in a supercell of 420 atoms whose shortest repeat is 19.5 Å. On a mesh of 8×6×6 wave vectors, which avoids Γ, the frequencies reach 19.27 THz and average 6.88 THz. As interpolated, the lowest is imaginary, at 0.51i THz, and the 0.08% of the modes that are imaginary or under 0.1 THz are left out of every sum.

The softest interpolated modes were calculated again in supercells that hold their wave vectors, which are given in the conventional cell's reciprocal axes.

| q | Atoms in the supercell | Lowest mode as interpolated (THz) | Calculated directly (THz) |
| --- | --- | --- | --- |
| (−3/10, −1/10, 1/10) | 600 | 0.52i | 0.54 |
| (1/4, 1/8, −1/8) | 480 | 0.50i | 0.49 |

The mesh's modes are spread as follows, per atom of the crystal. Each mode is divided among the elements by their shares of its kinetic energy.

| Frequency (THz) | All | F | Ba | Au |
| --- | --- | --- | --- | --- |
| 0.00 to 0.64 | 0.0134 | 0.0031 | 0.0063 | 0.0041 |
| 0.64 to 1.29 | 0.1111 | 0.0314 | 0.0397 | 0.0401 |
| 1.29 to 1.93 | 0.2288 | 0.0668 | 0.0800 | 0.0820 |
| 1.93 to 2.57 | 0.2725 | 0.0724 | 0.1266 | 0.0735 |
| 2.57 to 3.21 | 0.2057 | 0.0807 | 0.1042 | 0.0207 |
| 3.21 to 3.86 | 0.1470 | 0.0654 | 0.0760 | 0.0056 |
| 3.86 to 4.50 | 0.1398 | 0.0753 | 0.0622 | 0.0023 |
| 4.50 to 5.14 | 0.2128 | 0.1696 | 0.0413 | 0.0020 |
| 5.14 to 5.78 | 0.1493 | 0.1204 | 0.0279 | 0.0010 |
| 5.78 to 6.43 | 0.1200 | 0.1099 | 0.0090 | 0.0011 |
| 6.43 to 7.07 | 0.1714 | 0.1632 | 0.0041 | 0.0040 |
| 7.07 to 7.71 | 0.2373 | 0.2238 | 0.0040 | 0.0094 |
| 7.71 to 8.35 | 0.1862 | 0.1705 | 0.0036 | 0.0121 |
| 8.35 to 9.00 | 0.1750 | 0.1642 | 0.0047 | 0.0061 |
| 9.00 to 9.64 | 0.0869 | 0.0828 | 0.0035 | 0.0006 |
| 9.64 to 10.28 | 0.0956 | 0.0918 | 0.0034 | 0.0004 |
| 10.28 to 10.92 | 0.0450 | 0.0426 | 0.0023 | 0.0002 |
| 16.71 to 17.35 | 0.1000 | 0.0999 | 0.0000 | 0.0001 |
| 17.35 to 17.99 | 0.1223 | 0.1145 | 0.0000 | 0.0078 |
| 17.99 to 18.63 | 0.1544 | 0.1319 | 0.0001 | 0.0224 |
| 18.63 to 19.28 | 0.0233 | 0.0195 | 0.0000 | 0.0037 |

#### Heat capacity and entropy

With x = hν/kT, a mode adds k·x²eˣ/(eˣ − 1)² to the heat capacity, k[x/(eˣ − 1) − ln(1 − e⁻ˣ)] to the entropy, and hν/2 + kT ln(1 − e⁻ˣ) to the free energy. These are averaged over the mesh, and given per atom. The mean square frequency is 72.33 THz², which corresponds to a Debye temperature of (h/k)·√(5⟨ν²⟩/3) = 527 K.

| T (K) | Free energy (meV) | Energy (meV) | Entropy (k) | Cv (k) | Cv (J/(g K)) |
| --- | --- | --- | --- | --- | --- |
| 0 | 42.70 | 42.70 | 0.0000 | 0.0000 | 0.0000 |
| 30 | 42.54 | 43.08 | 0.2087 | 0.4189 | 0.0576 |
| 40 | 42.30 | 43.53 | 0.3576 | 0.6240 | 0.0858 |
| 50 | 41.92 | 44.15 | 0.5179 | 0.8179 | 0.1125 |
| 75 | 40.36 | 46.40 | 0.9342 | 1.2518 | 0.1721 |
| 100 | 37.90 | 49.48 | 1.3438 | 1.5972 | 0.2196 |
| 125 | 34.58 | 53.22 | 1.7298 | 1.8592 | 0.2557 |
| 150 | 30.47 | 57.45 | 2.0871 | 2.0586 | 0.2831 |
| 200 | 20.07 | 66.96 | 2.7205 | 2.3359 | 0.3212 |
| 250 | 7.16 | 77.43 | 3.2621 | 2.5132 | 0.3456 |
| 300 | −7.93 | 88.53 | 3.7315 | 2.6316 | 0.3619 |
| 350 | −24.92 | 100.06 | 4.1437 | 2.7132 | 0.3731 |
| 400 | −43.58 | 111.88 | 4.5100 | 2.7713 | 0.3811 |
| 450 | −63.73 | 123.92 | 4.8390 | 2.8138 | 0.3870 |
| 500 | −85.23 | 136.11 | 5.1372 | 2.8457 | 0.3913 |
| 600 | −131.81 | 160.84 | 5.6602 | 2.8892 | 0.3973 |
| 700 | −182.57 | 185.86 | 6.1077 | 2.9166 | 0.4011 |
| 800 | −236.92 | 211.08 | 6.4985 | 2.9349 | 0.4036 |
| 900 | −294.44 | 236.43 | 6.8449 | 2.9477 | 0.4054 |
| 1000 | −354.79 | 261.87 | 7.1560 | 2.9569 | 0.4066 |

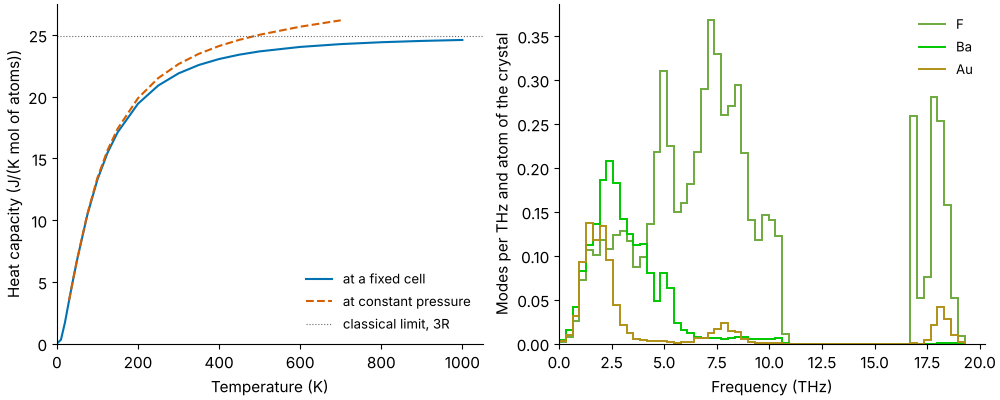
The lattice's heat capacity in S8 (left), and the density of the phonons from which it comes, divided among the elements by their shares of each mode's kinetic energy (right). The curve at constant pressure ends before the strain from warming passes 1.7% in the mean or 3% in one direction.

#### Stiffness

The cell was strained by ±0.6% in each of the six Voigt directions, with shears as engineering strains, and its atoms were relaxed each time. x, y and z are the Cartesian axes in which the conventional cell's unit vectors are a = (1.000, 0.000, 0.000), b = (0.283, 0.959, 0.000), c = (0.243, 0.361, 0.900). Stresses are in GPa, and positive in tension.

| Strain | xx | yy | zz | yz | xz | xy | Energy (meV/atom) | Largest shift (Å) |
| --- | --- | --- | --- | --- | --- | --- | --- | --- |
| +xx | 0.468 | 0.199 | 0.253 | −0.061 | −0.016 | −0.022 | 0.145 | 0.012 |
| −xx | −0.498 | −0.210 | −0.266 | 0.062 | 0.019 | 0.022 | 0.152 | 0.011 |
| +yy | 0.200 | 0.419 | 0.126 | 0.012 | −0.026 | 0.022 | 0.129 | 0.025 |
| −yy | −0.208 | −0.434 | −0.132 | −0.007 | 0.028 | −0.026 | 0.132 | 0.025 |
| +zz | 0.253 | 0.124 | 0.394 | −0.004 | 0.051 | −0.022 | 0.122 | 0.020 |
| −zz | −0.264 | −0.135 | −0.412 | 0.005 | −0.056 | 0.023 | 0.125 | 0.020 |
| +yz | −0.064 | 0.010 | −0.006 | 0.133 | 0.006 | −0.032 | 0.041 | 0.012 |
| −yz | 0.061 | −0.010 | 0.003 | −0.133 | −0.006 | 0.031 | 0.041 | 0.012 |
| +xz | −0.019 | −0.028 | 0.052 | 0.006 | 0.088 | −0.003 | 0.028 | 0.014 |
| −xz | 0.015 | 0.026 | −0.055 | −0.006 | −0.089 | 0.004 | 0.028 | 0.013 |
| +xy | −0.023 | 0.022 | −0.024 | −0.031 | −0.003 | 0.103 | 0.032 | 0.011 |
| −xy | 0.020 | −0.025 | 0.022 | 0.032 | 0.003 | −0.104 | 0.032 | 0.011 |

Each column of the stiffness is the difference between two such stresses over 0.012. So C₁₁ = (0.468 − (−0.498))/0.012 = 80.5 GPa. Making the matrix symmetric and giving it the relaxed structure's symmetry changes no entry by more than 0.1 GPa.

| C (GPa) | xx | yy | zz | yz | xz | xy |
| --- | --- | --- | --- | --- | --- | --- |
| xx | 80.5 | 34.0 | 43.2 | −10.4 | −2.9 | −3.6 |
| yy | 34.0 | 71.0 | 21.6 | 1.6 | −4.5 | 3.9 |
| zz | 43.2 | 21.6 | 67.2 | −0.7 | 8.9 | −3.8 |
| yz | −10.4 | 1.6 | −0.7 | 22.2 | 1.0 | −5.3 |
| xz | −2.9 | −4.5 | 8.9 | 1.0 | 14.7 | −0.6 |
| xy | −3.6 | 3.9 | −3.8 | −5.3 | −0.6 | 17.3 |

Its least eigenvalue is 10.3 GPa, so it resists every strain. Its inverse is the compliance S, and one over the sum of S's upper left nine entries is the static bulk modulus under even pressure, 44.1 GPa.

#### Grüneisen parameters

The force constants were calculated again in each of the twelve strained cells. A mode with eigenvector e and angular frequency ω then has γᵢ = −⟨e|∂D/∂εᵢ|e⟩/(2ω²) = −∂ln ω/∂εᵢ, where D is the dynamical matrix, and its volume parameter is the mean of γ along x, y and z. The optical modes at Γ are these. Modes within 0.005 THz share their mean. No separate long-range electric term is added to the phonons, so the splitting of longitudinal from transverse optical modes is missing at Γ and rough near it.

| Mode | THz | Mostly | γ xx | γ yy | γ zz | γ volume |
| --- | --- | --- | --- | --- | --- | --- |
| 4 | 1.01 | Au 45% | 1.88 | 1.58 | 2.60 | 2.02 |
| 5 | 1.08 | Au 47% | 1.59 | 0.54 | 2.91 | 1.68 |
| 6 | 1.16 | Ba 58% | 2.08 | 6.09 | 10.40 | 6.19 |
| 7 | 1.28 | Au 34% | 1.08 | 2.27 | 3.81 | 2.39 |
| 8 | 1.34 | Au 42% | 2.60 | 2.53 | 2.51 | 2.55 |
| 9 | 1.36 | F 39% | 1.25 | 2.61 | 4.09 | 2.65 |
| 10 | 1.41 | Au 41% | 1.41 | 3.61 | 4.20 | 3.07 |
| 11 | 1.46 | Ba 39% | 2.30 | 3.63 | 2.65 | 2.86 |
| 12 | 1.47 | Au 54% | 2.30 | 3.63 | 2.65 | 2.86 |
| 13 | 1.53 | Au 53% | 1.16 | 2.95 | 3.57 | 2.56 |
| 14 | 1.53 | Ba 55% | 1.16 | 2.95 | 3.57 | 2.56 |
| 15 | 1.57 | Au 36% | 0.44 | 3.66 | 1.93 | 2.01 |
| 16 | 1.58 | Au 39% | 2.11 | 3.28 | 1.70 | 2.36 |
| 17 | 1.68 | Au 43% | 2.85 | 3.60 | 2.29 | 2.91 |
| 18 | 1.71 | Ba 47% | 0.84 | 2.21 | 1.09 | 1.38 |
| 19 | 1.79 | Ba 41% | 2.11 | 3.46 | 2.47 | 2.68 |
| 20 | 1.89 | Ba 61% | 0.23 | 1.85 | 1.08 | 1.05 |
| 21 | 1.91 | Au 42% | 2.08 | 2.35 | 2.60 | 2.34 |
| 22 | 1.93 | Au 44% | 2.31 | 2.29 | 1.20 | 1.93 |
| 23 | 1.94 | Ba 48% | 2.44 | 0.98 | 0.77 | 1.40 |
| 24 | 1.96 | Ba 60% | 1.43 | 0.90 | 1.50 | 1.28 |
| 25 | 2.00 | Ba 46% | 1.78 | 1.58 | 1.06 | 1.48 |
| 26 | 2.07 | F 36% | 2.55 | 2.28 | 2.75 | 2.53 |
| 27 | 2.09 | Ba 45% | 2.50 | 2.35 | 1.27 | 2.04 |
| 28 | 2.13 | Ba 39% | 2.29 | 2.85 | 2.58 | 2.58 |
| 29 | 2.16 | Ba 47% | 2.19 | 1.78 | 0.80 | 1.59 |
| 30 | 2.23 | Ba 44% | 2.18 | 3.02 | 1.73 | 2.31 |
| 31 | 2.23 | Au 54% | 2.18 | 3.02 | 1.73 | 2.31 |
| 32 | 2.31 | Ba 60% | 0.86 | 3.11 | 2.48 | 2.15 |
| 33 | 2.32 | Ba 43% | 1.81 | 2.63 | 1.98 | 2.14 |
| 34 | 2.36 | Ba 58% | 0.58 | 1.42 | 1.65 | 1.22 |
| 35 | 2.40 | Ba 67% | 1.84 | 2.88 | 1.02 | 1.91 |
| 36 | 2.46 | F 70% | 1.46 | 2.15 | 3.83 | 2.48 |
| 37 | 2.48 | Ba 57% | 1.50 | 1.94 | 2.52 | 1.98 |
| 38 | 2.56 | Ba 55% | 1.90 | 2.07 | 1.88 | 1.95 |
| 39 | 2.61 | Ba 53% | 1.13 | 1.67 | 2.57 | 1.79 |
| 40 | 2.64 | Ba 52% | 1.71 | 2.13 | 1.54 | 1.80 |
| 41 | 2.74 | Ba 43% | 1.46 | 1.66 | 1.61 | 1.57 |
| 42 | 2.82 | Ba 48% | 1.59 | 1.49 | 2.70 | 1.92 |
| 43 | 2.86 | Ba 52% | 0.89 | 2.22 | 1.90 | 1.67 |
| 44 | 2.90 | F 53% | 1.18 | 3.33 | 1.69 | 2.07 |
| 45 | 2.99 | F 64% | 1.37 | 4.34 | 2.56 | 2.76 |
| 46 | 3.01 | F 57% | 2.34 | 1.90 | 2.99 | 2.41 |
| 47 | 3.03 | F 55% | 1.84 | 1.22 | 2.86 | 1.97 |
| 48 | 3.05 | Ba 62% | 1.87 | 1.90 | 1.98 | 1.92 |
| 49 | 3.12 | Ba 63% | 2.67 | 2.01 | 2.53 | 2.40 |
| 50 | 3.15 | Ba 61% | 3.12 | 1.34 | 1.56 | 2.00 |
| 51 | 3.20 | Ba 59% | 1.62 | 0.87 | 0.96 | 1.15 |
| 52 | 3.38 | F 52% | 1.56 | 2.38 | 1.32 | 1.75 |
| 53 | 3.39 | F 58% | 2.20 | 2.47 | 2.58 | 2.42 |
| 54 | 3.40 | F 66% | 1.37 | 2.67 | 2.11 | 2.05 |
| 55 | 3.45 | F 65% | 1.86 | 2.04 | 1.92 | 1.94 |
| 56 | 3.48 | Ba 57% | 1.02 | 1.70 | 0.99 | 1.24 |
| 57 | 3.51 | Ba 51% | 3.38 | 2.35 | 2.82 | 2.85 |
| 58 | 3.68 | Ba 54% | 1.92 | 1.78 | 1.14 | 1.61 |
| 59 | 3.77 | F 56% | 1.59 | 2.05 | 2.35 | 2.00 |
| 60 | 3.88 | Ba 67% | 1.44 | 1.45 | 1.17 | 1.35 |
| 61 | 3.93 | Ba 73% | 1.32 | 1.05 | 0.57 | 0.98 |
| 62 | 3.95 | Ba 68% | 2.04 | 1.11 | 1.53 | 1.56 |
| 63 | 4.18 | Ba 69% | 1.22 | 1.14 | 1.29 | 1.22 |
| 64 | 4.25 | Ba 72% | 1.77 | 0.75 | 1.19 | 1.24 |
| 65 | 4.32 | F 68% | 2.13 | 2.06 | 0.43 | 1.54 |
| 66 | 4.50 | F 55% | 0.82 | 0.62 | 0.68 | 0.71 |
| 67 | 4.53 | F 73% | 1.78 | 1.70 | 1.21 | 1.56 |
| 68 | 4.61 | F 90% | 2.50 | 1.72 | 2.16 | 2.13 |
| 69 | 4.65 | F 85% | 1.90 | 2.65 | 2.63 | 2.39 |
| 70 | 4.65 | F 78% | 2.78 | 0.96 | 1.64 | 1.79 |
| 71 | 4.66 | F 69% | 2.78 | 0.96 | 1.64 | 1.79 |
| 72 | 4.77 | F 81% | 1.59 | 1.51 | 2.26 | 1.79 |
| 73 | 4.81 | F 85% | 1.50 | 2.18 | 1.42 | 1.70 |
| 74 | 4.93 | F 79% | 1.67 | 2.09 | 1.77 | 1.84 |
| 75 | 4.94 | F 83% | 2.57 | 2.24 | 0.62 | 1.81 |
| 76 | 4.98 | F 79% | 1.31 | 1.86 | 0.97 | 1.38 |
| 77 | 5.01 | F 64% | 1.09 | 1.37 | 1.30 | 1.26 |
| 78 | 5.03 | F 72% | 2.26 | 2.04 | 1.37 | 1.89 |
| 79 | 5.06 | F 86% | 2.61 | 2.18 | 1.15 | 1.98 |
| 80 | 5.15 | F 59% | 0.69 | 1.47 | 1.24 | 1.13 |
| 81 | 5.18 | F 90% | 1.01 | 0.75 | 1.40 | 1.05 |
| 82 | 5.19 | F 79% | 1.28 | 2.11 | 1.62 | 1.67 |
| 83 | 5.26 | F 78% | 0.87 | 1.73 | 1.05 | 1.22 |
| 84 | 5.35 | F 86% | 1.26 | 1.55 | 2.12 | 1.64 |
| 85 | 5.38 | F 78% | 1.71 | 1.50 | 1.55 | 1.59 |
| 86 | 5.64 | F 87% | 0.91 | 1.68 | 1.27 | 1.29 |
| 87 | 5.65 | F 85% | 0.78 | 1.37 | 0.88 | 1.01 |
| 88 | 5.65 | F 77% | 0.78 | 1.37 | 0.88 | 1.01 |
| 89 | 5.69 | F 88% | 0.82 | 1.25 | 0.51 | 0.86 |
| 90 | 5.89 | F 93% | 1.72 | 1.12 | 1.05 | 1.30 |
| 91 | 5.96 | F 89% | 0.28 | 1.03 | 0.51 | 0.61 |
| 92 | 6.00 | F 85% | 1.34 | 1.17 | 1.51 | 1.34 |
| 93 | 6.05 | F 94% | 1.36 | 0.70 | 1.63 | 1.23 |
| 94 | 6.09 | F 93% | 0.63 | 0.86 | 0.02 | 0.50 |
| 95 | 6.10 | F 86% | 0.81 | 0.91 | 0.78 | 0.83 |
| 96 | 6.30 | F 94% | 1.18 | 0.78 | 1.41 | 1.12 |
| 97 | 6.37 | F 93% | 0.48 | 0.52 | 0.30 | 0.43 |
| 98 | 6.44 | F 93% | 0.15 | 1.03 | −0.21 | 0.33 |
| 99 | 6.48 | F 94% | 0.52 | 1.12 | 0.40 | 0.68 |
| 100 | 6.59 | F 96% | 0.81 | 0.65 | 1.07 | 0.84 |
| 101 | 6.61 | F 90% | 0.61 | 0.67 | 0.67 | 0.65 |
| 102 | 6.81 | F 97% | 0.54 | 0.79 | 1.03 | 0.79 |
| 103 | 6.85 | F 97% | 0.60 | 1.03 | 0.94 | 0.86 |
| 104 | 6.97 | F 97% | 0.74 | 0.63 | 0.78 | 0.72 |
| 105 | 6.99 | F 96% | 0.93 | 0.88 | 0.86 | 0.89 |
| 106 | 7.01 | F 96% | 0.95 | 1.00 | 0.79 | 0.92 |
| 107 | 7.07 | F 96% | 0.55 | 0.96 | 0.97 | 0.83 |
| 108 | 7.17 | F 96% | 0.72 | 0.72 | 1.30 | 0.91 |
| 109 | 7.19 | F 98% | 0.58 | 0.80 | 0.32 | 0.56 |
| 110 | 7.25 | F 93% | 0.30 | 0.85 | 0.54 | 0.57 |
| 111 | 7.31 | F 94% | 0.42 | 0.68 | 0.60 | 0.56 |
| 112 | 7.32 | F 95% | 0.33 | 0.61 | 0.53 | 0.49 |
| 113 | 7.32 | F 91% | 0.33 | 0.61 | 0.53 | 0.49 |
| 114 | 7.34 | F 97% | 0.63 | 0.85 | 0.54 | 0.67 |
| 115 | 7.37 | F 98% | 0.64 | 0.79 | 0.87 | 0.77 |
| 116 | 7.45 | F 93% | 0.48 | 0.70 | 0.73 | 0.64 |
| 117 | 7.48 | F 96% | 1.18 | 0.84 | 1.12 | 1.05 |
| 118 | 7.50 | F 92% | 0.49 | 1.00 | 0.49 | 0.66 |
| 119 | 7.54 | F 94% | 0.97 | 1.00 | 0.97 | 0.98 |
| 120 | 7.66 | F 94% | 1.39 | 1.27 | 0.78 | 1.15 |
| 121 | 7.67 | F 88% | 0.79 | 0.69 | 0.54 | 0.67 |
| 122 | 7.73 | F 92% | 1.37 | 0.86 | 1.09 | 1.11 |
| 123 | 7.74 | F 94% | 1.58 | 0.90 | 1.01 | 1.16 |
| 124 | 7.76 | F 89% | 0.93 | 0.77 | 0.85 | 0.85 |
| 125 | 7.83 | F 88% | 0.76 | 0.33 | 0.80 | 0.63 |
| 126 | 7.95 | F 88% | 0.75 | 0.45 | 0.86 | 0.69 |
| 127 | 8.09 | F 96% | 2.54 | 1.03 | 1.60 | 1.72 |
| 128 | 8.12 | F 89% | 0.81 | 0.95 | 0.80 | 0.86 |
| 129 | 8.17 | F 90% | 0.70 | 0.76 | 0.71 | 0.72 |
| 130 | 8.22 | F 96% | 2.00 | 0.88 | 1.61 | 1.50 |
| 131 | 8.26 | F 95% | 1.90 | 0.88 | 1.45 | 1.41 |
| 132 | 8.33 | F 93% | 0.80 | 0.46 | 0.87 | 0.71 |
| 133 | 8.38 | F 93% | 0.63 | 0.47 | 0.61 | 0.57 |
| 134 | 8.39 | F 96% | 2.01 | 1.07 | 1.50 | 1.53 |
| 135 | 8.48 | F 94% | 0.98 | 0.57 | 0.72 | 0.76 |
| 136 | 8.55 | F 94% | 1.50 | 0.76 | 1.15 | 1.13 |
| 137 | 8.60 | F 95% | 1.41 | 0.78 | 1.47 | 1.22 |
| 138 | 8.60 | F 92% | 1.41 | 0.78 | 1.47 | 1.22 |
| 139 | 8.70 | F 93% | 1.21 | 0.59 | 1.09 | 0.96 |
| 140 | 8.70 | F 93% | 1.21 | 0.59 | 1.09 | 0.96 |
| 141 | 8.75 | F 95% | 1.42 | 0.67 | 1.09 | 1.06 |
| 142 | 8.81 | F 96% | 2.20 | 0.91 | 2.05 | 1.72 |
| 143 | 8.82 | F 95% | 2.06 | 0.74 | 1.94 | 1.58 |
| 144 | 9.01 | F 95% | 1.92 | 0.92 | 1.64 | 1.49 |
| 145 | 9.09 | F 95% | 1.94 | 0.78 | 1.64 | 1.45 |
| 146 | 9.27 | F 96% | 1.51 | 0.68 | 1.55 | 1.25 |
| 147 | 9.37 | F 95% | 1.71 | 1.07 | 1.63 | 1.47 |
| 148 | 9.62 | F 95% | 1.82 | 0.81 | 1.21 | 1.28 |
| 149 | 9.78 | F 95% | 1.79 | 0.75 | 1.42 | 1.32 |
| 150 | 9.79 | F 97% | 1.47 | 0.83 | 1.06 | 1.12 |
| 151 | 9.90 | F 98% | 1.41 | 0.78 | 1.28 | 1.16 |
| 152 | 9.99 | F 95% | 1.71 | 0.70 | 1.01 | 1.14 |
| 153 | 10.15 | F 95% | 1.48 | 0.61 | 1.12 | 1.07 |
| 154 | 10.27 | F 99% | 1.43 | 0.69 | 1.52 | 1.21 |
| 155 | 10.37 | F 98% | 1.48 | 0.44 | 1.08 | 1.00 |
| 156 | 10.42 | F 97% | 1.32 | 0.41 | 1.12 | 0.95 |
| 157 | 16.84 | F 100% | 0.12 | 0.33 | 0.07 | 0.17 |
| 158 | 16.87 | F 100% | 0.23 | 0.39 | −0.02 | 0.20 |
| 159 | 16.88 | F 100% | 0.18 | 0.31 | 0.07 | 0.19 |
| 160 | 16.88 | F 100% | 0.18 | 0.31 | 0.07 | 0.19 |
| 161 | 16.98 | F 100% | 0.21 | 0.52 | 0.14 | 0.29 |
| 162 | 17.15 | F 100% | 0.23 | 0.27 | 0.27 | 0.26 |
| 163 | 17.60 | F 95% | 0.18 | 0.19 | 0.13 | 0.17 |
| 164 | 17.66 | F 95% | 0.15 | 0.23 | 0.09 | 0.16 |
| 165 | 17.78 | F 90% | 0.18 | 0.24 | 0.14 | 0.19 |
| 166 | 17.79 | F 99% | 0.28 | 0.33 | 0.08 | 0.23 |
| 167 | 17.87 | F 93% | 0.21 | 0.26 | 0.14 | 0.21 |
| 168 | 17.87 | F 90% | 0.21 | 0.26 | 0.14 | 0.21 |
| 169 | 17.91 | F 95% | 0.23 | 0.28 | 0.26 | 0.26 |
| 170 | 17.97 | F 83% | 0.18 | 0.23 | 0.15 | 0.18 |
| 171 | 18.01 | F 87% | 0.28 | 0.52 | 0.03 | 0.28 |
| 172 | 18.05 | F 84% | 0.20 | 0.49 | 0.17 | 0.29 |
| 173 | 18.08 | F 94% | 0.28 | 0.25 | 0.20 | 0.24 |
| 174 | 18.09 | F 84% | 0.19 | 0.56 | 0.14 | 0.30 |
| 175 | 18.30 | F 83% | 0.24 | 0.22 | 0.19 | 0.22 |
| 176 | 18.39 | F 84% | 0.23 | 0.42 | 0.18 | 0.28 |
| 177 | 18.45 | F 83% | 0.23 | 0.45 | 0.31 | 0.33 |
| 178 | 18.52 | F 87% | 0.21 | 0.17 | 0.21 | 0.20 |
| 179 | 18.61 | F 83% | 0.20 | 0.37 | 0.26 | 0.28 |
| 180 | 18.73 | F 84% | 0.27 | 0.20 | 0.20 | 0.22 |

Over the whole mesh, with the branches numbered by frequency at each wave vector:

| Branch | Range (THz) | Mean γ | Its standard deviation | Heat capacity at 300 K (k) | Mostly |
| --- | --- | --- | --- | --- | --- |
| 1 | 0.51i to 1.06 | 3.23 | 3.01 | 0.860 | Ba 47% |
| 2 | 0.14i to 1.10 | 2.98 | 1.01 | 0.992 | Ba 42% |
| 3 | 0.33 to 1.19 | 2.82 | 1.01 | 0.998 | Ba 40% |
| 4 | 0.81 to 1.24 | 3.00 | 0.99 | 0.998 | Ba 36% |
| 5 | 0.91 to 1.29 | 2.82 | 0.85 | 0.997 | Au 37% |
| 6 | 1.00 to 1.32 | 2.68 | 0.65 | 0.997 | Au 39% |
| 7 | 1.09 to 1.36 | 2.74 | 0.61 | 0.997 | Au 40% |
| 8 | 1.15 to 1.39 | 2.69 | 0.65 | 0.997 | Au 40% |
| 9 | 1.23 to 1.43 | 2.70 | 0.54 | 0.996 | Au 39% |
| 10 | 1.29 to 1.46 | 2.64 | 0.50 | 0.996 | Au 38% |
| 11 | 1.33 to 1.52 | 2.67 | 0.58 | 0.996 | Au 38% |
| 12 | 1.38 to 1.55 | 2.56 | 0.50 | 0.995 | Au 38% |
| 13 | 1.43 to 1.62 | 2.56 | 0.47 | 0.995 | Au 38% |
| 14 | 1.47 to 1.67 | 2.50 | 0.45 | 0.995 | Au 38% |
| 15 | 1.51 to 1.71 | 2.41 | 0.40 | 0.995 | Ba 36% |
| 16 | 1.56 to 1.74 | 2.33 | 0.37 | 0.994 | Ba 37% |
| 17 | 1.61 to 1.79 | 2.36 | 0.38 | 0.994 | Ba 39% |
| 18 | 1.67 to 1.83 | 2.29 | 0.36 | 0.993 | Ba 40% |
| 19 | 1.74 to 1.87 | 2.21 | 0.33 | 0.993 | Ba 38% |
| 20 | 1.79 to 1.90 | 2.16 | 0.35 | 0.993 | Ba 38% |
| 21 | 1.82 to 1.95 | 2.21 | 0.32 | 0.992 | Ba 36% |
| 22 | 1.88 to 2.00 | 2.15 | 0.33 | 0.992 | Ba 42% |
| 23 | 1.93 to 2.05 | 2.21 | 0.35 | 0.992 | Ba 43% |
| 24 | 1.94 to 2.07 | 2.21 | 0.36 | 0.991 | Ba 42% |
| 25 | 2.00 to 2.10 | 2.29 | 0.32 | 0.991 | Ba 40% |
| 26 | 2.04 to 2.15 | 2.30 | 0.35 | 0.991 | Ba 41% |
| 27 | 2.07 to 2.18 | 2.18 | 0.32 | 0.990 | Ba 41% |
| 28 | 2.12 to 2.21 | 2.12 | 0.28 | 0.990 | Ba 43% |
| 29 | 2.15 to 2.25 | 1.99 | 0.24 | 0.990 | Ba 46% |
| 30 | 2.17 to 2.29 | 1.99 | 0.28 | 0.989 | Ba 45% |
| 31 | 2.22 to 2.32 | 1.97 | 0.29 | 0.989 | Ba 46% |
| 32 | 2.27 to 2.36 | 1.94 | 0.27 | 0.989 | Ba 48% |
| 33 | 2.30 to 2.41 | 1.88 | 0.24 | 0.988 | Ba 49% |
| 34 | 2.35 to 2.44 | 1.85 | 0.29 | 0.988 | Ba 51% |
| 35 | 2.36 to 2.48 | 1.81 | 0.26 | 0.987 | Ba 53% |
| 36 | 2.43 to 2.54 | 1.81 | 0.26 | 0.987 | Ba 54% |
| 37 | 2.45 to 2.59 | 1.78 | 0.25 | 0.987 | Ba 53% |
| 38 | 2.51 to 2.62 | 1.80 | 0.23 | 0.986 | Ba 53% |
| 39 | 2.54 to 2.66 | 1.72 | 0.21 | 0.986 | Ba 55% |
| 40 | 2.58 to 2.73 | 1.68 | 0.22 | 0.985 | Ba 53% |
| 41 | 2.63 to 2.77 | 1.72 | 0.26 | 0.985 | Ba 52% |
| 42 | 2.69 to 2.82 | 1.70 | 0.29 | 0.984 | Ba 54% |
| 43 | 2.72 to 2.85 | 1.77 | 0.24 | 0.984 | Ba 51% |
| 44 | 2.76 to 2.92 | 1.83 | 0.27 | 0.983 | Ba 49% |
| 45 | 2.82 to 3.00 | 1.91 | 0.33 | 0.982 | Ba 48% |
| 46 | 2.86 to 3.06 | 1.92 | 0.24 | 0.982 | Ba 48% |
| 47 | 2.92 to 3.08 | 1.84 | 0.25 | 0.981 | Ba 50% |
| 48 | 2.97 to 3.15 | 1.89 | 0.25 | 0.980 | Ba 49% |
| 49 | 3.04 to 3.20 | 1.90 | 0.22 | 0.980 | Ba 49% |
| 50 | 3.08 to 3.25 | 1.94 | 0.23 | 0.979 | Ba 49% |
| 51 | 3.17 to 3.32 | 2.00 | 0.27 | 0.978 | Ba 48% |
| 52 | 3.24 to 3.40 | 2.09 | 0.32 | 0.977 | F 49% |
| 53 | 3.30 to 3.46 | 1.95 | 0.25 | 0.976 | Ba 48% |
| 54 | 3.37 to 3.51 | 1.89 | 0.25 | 0.975 | Ba 51% |
| 55 | 3.42 to 3.59 | 1.85 | 0.25 | 0.974 | Ba 53% |
| 56 | 3.46 to 3.66 | 1.72 | 0.29 | 0.973 | Ba 54% |
| 57 | 3.53 to 3.72 | 1.70 | 0.29 | 0.972 | Ba 59% |
| 58 | 3.59 to 3.84 | 1.75 | 0.29 | 0.971 | Ba 55% |
| 59 | 3.66 to 3.95 | 1.84 | 0.27 | 0.969 | Ba 51% |
| 60 | 3.79 to 4.08 | 1.83 | 0.30 | 0.968 | F 50% |
| 61 | 3.91 to 4.13 | 1.84 | 0.31 | 0.967 | Ba 51% |
| 62 | 3.96 to 4.16 | 1.50 | 0.39 | 0.965 | Ba 57% |
| 63 | 4.04 to 4.21 | 1.51 | 0.30 | 0.964 | Ba 56% |
| 64 | 4.11 to 4.32 | 1.47 | 0.21 | 0.963 | Ba 53% |
| 65 | 4.19 to 4.37 | 1.50 | 0.21 | 0.962 | F 60% |
| 66 | 4.27 to 4.50 | 1.44 | 0.36 | 0.960 | F 59% |
| 67 | 4.32 to 4.55 | 1.71 | 0.36 | 0.959 | F 77% |
| 68 | 4.34 to 4.64 | 1.91 | 0.44 | 0.958 | F 82% |
| 69 | 4.42 to 4.67 | 1.91 | 0.41 | 0.956 | F 83% |
| 70 | 4.58 to 4.73 | 1.76 | 0.30 | 0.955 | F 78% |
| 71 | 4.65 to 4.82 | 1.72 | 0.30 | 0.954 | F 81% |
| 72 | 4.71 to 4.85 | 1.65 | 0.31 | 0.953 | F 80% |
| 73 | 4.75 to 4.89 | 1.71 | 0.25 | 0.952 | F 81% |
| 74 | 4.80 to 4.94 | 1.67 | 0.24 | 0.951 | F 80% |
| 75 | 4.86 to 4.96 | 1.65 | 0.27 | 0.950 | F 80% |
| 76 | 4.91 to 5.00 | 1.63 | 0.24 | 0.949 | F 79% |
| 77 | 4.94 to 5.06 | 1.55 | 0.30 | 0.948 | F 79% |
| 78 | 4.97 to 5.10 | 1.61 | 0.25 | 0.948 | F 79% |
| 79 | 5.02 to 5.14 | 1.52 | 0.20 | 0.947 | F 78% |
| 80 | 5.05 to 5.20 | 1.45 | 0.22 | 0.946 | F 78% |
| 81 | 5.06 to 5.24 | 1.29 | 0.19 | 0.945 | F 77% |
| 82 | 5.15 to 5.28 | 1.27 | 0.22 | 0.944 | F 78% |
| 83 | 5.19 to 5.34 | 1.25 | 0.19 | 0.943 | F 78% |
| 84 | 5.25 to 5.43 | 1.26 | 0.19 | 0.942 | F 78% |
| 85 | 5.31 to 5.47 | 1.24 | 0.14 | 0.941 | F 76% |
| 86 | 5.37 to 5.62 | 1.23 | 0.12 | 0.939 | F 80% |
| 87 | 5.44 to 5.65 | 1.34 | 0.15 | 0.937 | F 84% |
| 88 | 5.55 to 5.73 | 1.16 | 0.15 | 0.935 | F 85% |
| 89 | 5.70 to 5.88 | 0.86 | 0.11 | 0.932 | F 89% |
| 90 | 5.73 to 5.93 | 0.94 | 0.19 | 0.931 | F 89% |
| 91 | 5.85 to 6.02 | 0.65 | 0.17 | 0.928 | F 91% |
| 92 | 5.87 to 6.09 | 0.73 | 0.31 | 0.927 | F 91% |
| 93 | 6.03 to 6.25 | 1.09 | 0.14 | 0.924 | F 92% |
| 94 | 6.06 to 6.28 | 1.10 | 0.14 | 0.922 | F 93% |
| 95 | 6.13 to 6.37 | 0.88 | 0.22 | 0.920 | F 93% |
| 96 | 6.25 to 6.47 | 0.80 | 0.22 | 0.918 | F 93% |
| 97 | 6.37 to 6.56 | 0.61 | 0.17 | 0.916 | F 93% |
| 98 | 6.42 to 6.62 | 0.68 | 0.17 | 0.914 | F 94% |
| 99 | 6.50 to 6.68 | 0.65 | 0.10 | 0.912 | F 94% |
| 100 | 6.59 to 6.74 | 0.74 | 0.12 | 0.910 | F 95% |
| 101 | 6.61 to 6.81 | 0.83 | 0.11 | 0.909 | F 95% |
| 102 | 6.74 to 6.85 | 0.83 | 0.09 | 0.907 | F 96% |
| 103 | 6.81 to 6.93 | 0.85 | 0.11 | 0.905 | F 96% |
| 104 | 6.84 to 7.00 | 0.84 | 0.09 | 0.904 | F 96% |
| 105 | 6.91 to 7.02 | 0.87 | 0.05 | 0.902 | F 96% |
| 106 | 6.96 to 7.07 | 0.92 | 0.09 | 0.901 | F 96% |
| 107 | 6.99 to 7.16 | 0.84 | 0.10 | 0.900 | F 96% |
| 108 | 7.07 to 7.20 | 0.63 | 0.10 | 0.898 | F 96% |
| 109 | 7.16 to 7.25 | 0.72 | 0.12 | 0.896 | F 96% |
| 110 | 7.21 to 7.30 | 0.65 | 0.08 | 0.895 | F 96% |
| 111 | 7.26 to 7.33 | 0.61 | 0.09 | 0.894 | F 95% |
| 112 | 7.30 to 7.35 | 0.60 | 0.06 | 0.893 | F 94% |
| 113 | 7.33 to 7.38 | 0.64 | 0.08 | 0.892 | F 94% |
| 114 | 7.34 to 7.42 | 0.67 | 0.11 | 0.892 | F 94% |
| 115 | 7.38 to 7.45 | 0.69 | 0.08 | 0.891 | F 95% |
| 116 | 7.42 to 7.50 | 0.67 | 0.10 | 0.890 | F 94% |
| 117 | 7.44 to 7.52 | 0.69 | 0.12 | 0.889 | F 92% |
| 118 | 7.49 to 7.59 | 0.82 | 0.15 | 0.887 | F 93% |
| 119 | 7.55 to 7.62 | 0.87 | 0.10 | 0.886 | F 94% |
| 120 | 7.61 to 7.70 | 1.03 | 0.17 | 0.884 | F 93% |
| 121 | 7.63 to 7.76 | 1.04 | 0.24 | 0.882 | F 91% |
| 122 | 7.68 to 7.81 | 1.06 | 0.20 | 0.881 | F 92% |
| 123 | 7.72 to 7.90 | 0.96 | 0.15 | 0.880 | F 90% |
| 124 | 7.77 to 7.94 | 0.90 | 0.17 | 0.878 | F 91% |
| 125 | 7.83 to 7.99 | 0.79 | 0.11 | 0.876 | F 89% |
| 126 | 7.95 to 8.08 | 0.84 | 0.16 | 0.874 | F 90% |
| 127 | 7.99 to 8.12 | 1.03 | 0.21 | 0.872 | F 91% |
| 128 | 8.05 to 8.16 | 1.19 | 0.17 | 0.871 | F 92% |
| 129 | 8.13 to 8.21 | 1.06 | 0.21 | 0.869 | F 92% |
| 130 | 8.18 to 8.29 | 1.22 | 0.17 | 0.867 | F 94% |
| 131 | 8.24 to 8.35 | 1.11 | 0.32 | 0.865 | F 94% |
| 132 | 8.31 to 8.37 | 0.91 | 0.27 | 0.864 | F 93% |
| 133 | 8.35 to 8.42 | 0.94 | 0.22 | 0.863 | F 93% |
| 134 | 8.40 to 8.50 | 1.17 | 0.23 | 0.861 | F 94% |
| 135 | 8.46 to 8.55 | 0.98 | 0.19 | 0.859 | F 93% |
| 136 | 8.51 to 8.60 | 1.07 | 0.18 | 0.858 | F 93% |
| 137 | 8.56 to 8.64 | 0.96 | 0.16 | 0.856 | F 93% |
| 138 | 8.60 to 8.71 | 1.08 | 0.19 | 0.855 | F 93% |
| 139 | 8.64 to 8.74 | 1.13 | 0.17 | 0.853 | F 94% |
| 140 | 8.68 to 8.79 | 1.21 | 0.17 | 0.852 | F 94% |
| 141 | 8.73 to 8.93 | 1.33 | 0.16 | 0.850 | F 95% |
| 142 | 8.77 to 9.01 | 1.42 | 0.12 | 0.847 | F 95% |
| 143 | 8.84 to 9.12 | 1.44 | 0.09 | 0.844 | F 95% |
| 144 | 9.00 to 9.20 | 1.41 | 0.07 | 0.840 | F 95% |
| 145 | 9.08 to 9.30 | 1.38 | 0.05 | 0.837 | F 95% |
| 146 | 9.22 to 9.50 | 1.33 | 0.06 | 0.832 | F 96% |
| 147 | 9.37 to 9.67 | 1.36 | 0.07 | 0.828 | F 95% |
| 148 | 9.50 to 9.81 | 1.29 | 0.08 | 0.824 | F 95% |
| 149 | 9.65 to 9.93 | 1.25 | 0.07 | 0.819 | F 96% |
| 150 | 9.76 to 9.99 | 1.22 | 0.09 | 0.816 | F 96% |
| 151 | 9.84 to 10.07 | 1.21 | 0.08 | 0.813 | F 96% |
| 152 | 9.95 to 10.15 | 1.18 | 0.05 | 0.810 | F 96% |
| 153 | 10.07 to 10.34 | 1.16 | 0.05 | 0.805 | F 97% |
| 154 | 10.20 to 10.43 | 1.08 | 0.08 | 0.801 | F 95% |
| 155 | 10.33 to 10.54 | 0.99 | 0.04 | 0.797 | F 95% |
| 156 | 10.41 to 10.76 | 0.95 | 0.02 | 0.794 | F 94% |
| 157 | 16.83 to 16.87 | 0.18 | 0.01 | 0.564 | F 100% |
| 158 | 16.84 to 16.88 | 0.19 | 0.01 | 0.564 | F 100% |
| 159 | 16.86 to 16.90 | 0.19 | 0.01 | 0.563 | F 100% |
| 160 | 16.88 to 16.93 | 0.18 | 0.01 | 0.562 | F 100% |
| 161 | 16.95 to 17.00 | 0.30 | 0.01 | 0.559 | F 100% |
| 162 | 17.14 to 17.17 | 0.26 | 0.00 | 0.553 | F 100% |
| 163 | 17.59 to 17.67 | 0.16 | 0.01 | 0.536 | F 95% |
| 164 | 17.62 to 17.70 | 0.17 | 0.01 | 0.535 | F 96% |
| 165 | 17.68 to 17.77 | 0.20 | 0.01 | 0.533 | F 97% |
| 166 | 17.77 to 17.86 | 0.20 | 0.01 | 0.530 | F 95% |
| 167 | 17.80 to 17.91 | 0.20 | 0.02 | 0.528 | F 93% |
| 168 | 17.86 to 17.95 | 0.22 | 0.03 | 0.526 | F 91% |
| 169 | 17.90 to 18.00 | 0.24 | 0.02 | 0.525 | F 91% |
| 170 | 17.94 to 18.09 | 0.24 | 0.03 | 0.522 | F 88% |
| 171 | 17.99 to 18.13 | 0.26 | 0.03 | 0.521 | F 86% |
| 172 | 18.04 to 18.19 | 0.27 | 0.04 | 0.519 | F 85% |
| 173 | 18.08 to 18.25 | 0.28 | 0.03 | 0.518 | F 85% |
| 174 | 18.10 to 18.30 | 0.25 | 0.02 | 0.516 | F 86% |
| 175 | 18.21 to 18.32 | 0.26 | 0.03 | 0.513 | F 86% |
| 176 | 18.29 to 18.43 | 0.24 | 0.04 | 0.511 | F 86% |
| 177 | 18.34 to 18.59 | 0.25 | 0.04 | 0.507 | F 84% |
| 178 | 18.42 to 18.70 | 0.23 | 0.04 | 0.504 | F 85% |
| 179 | 18.48 to 18.84 | 0.25 | 0.03 | 0.500 | F 84% |
| 180 | 18.54 to 19.27 | 0.27 | 0.02 | 0.495 | F 84% |

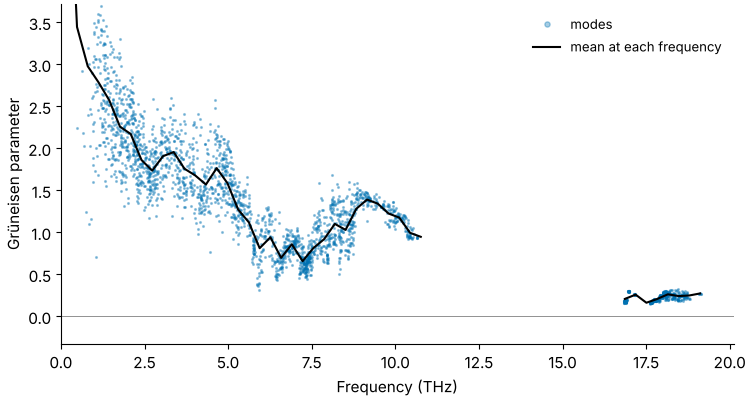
The volume Grüneisen parameters of 2,500 modes of S8 picked at random from the mesh, of which 14 lie outside the plot. A positive one softens as the crystal swells. Modes with a negative one hold 0.0% of the heat capacity at 300 K.

#### Expansion to first order

Warming at a fixed cell builds up a thermal pressure, positive in compression, whose slope with temperature is Σ c·γᵢ/V over the modes, where c is a mode's heat capacity. Letting the cell yield turns that into α = S·Σ c·γ/V. At 300 K, Cv = 2.6316 k per atom and V = 16.367 Å³ per atom, so Cv/V = 2.2198 MPa/K.

| Direction | γ, weighted by heat capacity | Thermal pressure's slope (MPa/K) | α (10⁻⁶/K) |
| --- | --- | --- | --- |
| xx | 1.388 | 3.081 | 9.42 |
| yy | 1.491 | 3.309 | 37.13 |
| zz | 1.462 | 3.245 | 25.16 |
| yz | −0.055 | −0.121 | −5.73 |
| xz | 0.253 | 0.563 | 36.26 |
| xy | −0.028 | −0.063 | −5.14 |

The first three add up to a volume coefficient of 71.7×10⁻⁶/K, and the shears are engineering strains. The tensor's principal values are −2.5, 33.3, 40.9×10⁻⁶/K. Zero-point motion alone swells the static cell by 0.83% in volume. The heat capacity at constant pressure adds T·V·α·C·α, which is 0.0907 k per atom at 300 K.

| T (K) | γ = αBV/Cv | α along a (10⁻⁶/K) | along b | along c | α volume | Volume over the static one (%) | Cp (J/(K mol of atoms)) |
| --- | --- | --- | --- | --- | --- | --- | --- |
| 30 | 2.376 | −0.48 | 10.04 | 9.88 | 19.04 | 0.849 | 3.489 |
| 40 | 2.220 | 0.27 | 13.93 | 13.34 | 26.50 | 0.872 | 5.203 |
| 50 | 2.094 | 1.09 | 17.10 | 16.10 | 32.76 | 0.902 | 6.829 |
| 75 | 1.865 | 3.06 | 22.77 | 21.06 | 44.67 | 1.000 | 10.487 |
| 100 | 1.729 | 4.71 | 26.29 | 24.28 | 52.82 | 1.122 | 13.423 |
| 125 | 1.643 | 5.98 | 28.54 | 26.43 | 58.43 | 1.262 | 15.674 |
| 150 | 1.584 | 6.93 | 30.05 | 27.91 | 62.36 | 1.413 | 17.408 |
| 200 | 1.505 | 8.19 | 31.88 | 29.74 | 67.26 | 1.738 | 19.868 |
| 250 | 1.456 | 8.94 | 32.90 | 30.78 | 70.02 | 2.082 | 21.498 |
| 300 | 1.424 | 9.42 | 33.52 | 31.42 | 71.71 | 2.437 | 22.634 |
| 350 | 1.403 | 9.73 | 33.93 | 31.83 | 72.80 | 2.798 | 23.463 |
| 400 | 1.388 | 9.95 | 34.21 | 32.12 | 73.55 | 3.164 | 24.095 |
| 450 | 1.376 | 10.10 | 34.42 | 32.32 | 74.09 | 3.533 | 24.596 |
| 500 | 1.368 | 10.22 | 34.56 | 32.47 | 74.48 | 3.905 | 25.007 |
| 600 | 1.357 | 10.37 | 34.76 | 32.67 | 75.00 | 4.652 | 25.659 |
| 700 | 1.350 | 10.47 | 34.89 | 32.80 | 75.33 | 5.404 | 26.175 |

Under 30 K the mesh is too coarse for the few modes that count. By 800 K the strain from warming has passed 1.7% in the mean or 3% in one direction, and a theory of first order gives no value.

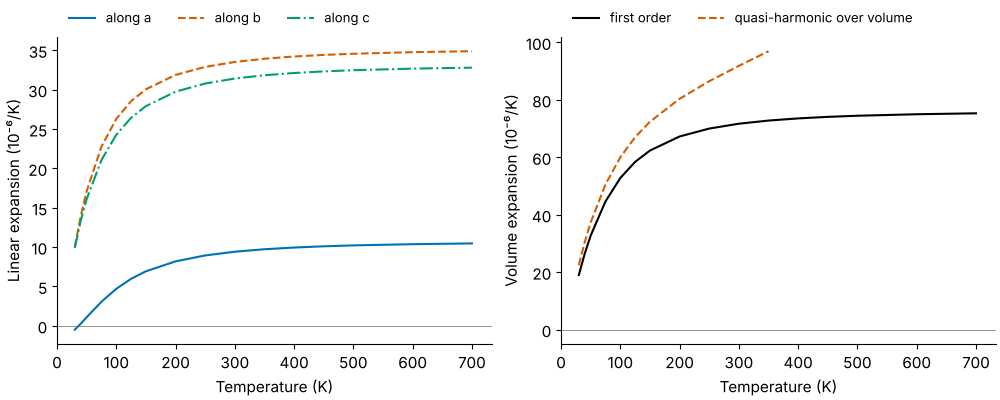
The coefficients of thermal expansion of S8, along the conventional cell's axes to first order (left) and of its volume (right). The first-order curves end before the strain from warming passes 1.7% in the mean or 3% in one direction. The quasi-harmonic curve ends where its least free energy leaves the volumes in the fit, or at 1,000 K.

#### The quasi-harmonic approximation over volume

At each of these volumes the cell's shape and the atoms were relaxed in the static potential, and the phonons were calculated again. Energies are in meV per atom, the static one being measured from the static minimum.

| Change (%) | Volume (Å³/atom) | Static energy | Static pressure (GPa) | Lowest mode (THz) | Mean (THz) | Phonons' free energy at 0 K | 300 K | 600 K | 900 K | In the fit |
| --- | --- | --- | --- | --- | --- | --- | --- | --- | --- | --- |
| −3.5 | 15.794 | 3.00 | 1.747 | 0.49i | 7.111 | 44.11 | −4.00 | −124.36 | −283.39 | yes |
| −2.0 | 16.040 | 0.94 | 0.946 | 0.50i | 7.010 | 43.49 | −5.71 | −127.59 | −288.17 | yes |
| −1.0 | 16.204 | 0.23 | 0.457 | 0.51i | 6.945 | 43.09 | −6.81 | −129.67 | −291.25 | yes |
| 0.0 | 16.367 | 0.00 | 0.000 | 0.51i | 6.884 | 42.70 | −7.93 | −131.81 | −294.44 | yes |
| 1.0 | 16.531 | 0.22 | −0.427 | 0.50i | 6.824 | 42.34 | −9.01 | −133.86 | −297.48 | yes |
| 2.0 | 16.695 | 0.86 | −0.826 | 0.51i | 6.766 | 41.98 | −10.13 | −136.02 | −300.69 | yes |
| 3.5 | 16.940 | 2.56 | −1.374 | 0.52i | 6.679 | 41.43 | −11.93 | −139.46 | −305.77 | yes |
| 5.0 | 17.186 | −0.86 | −0.816 | 0.39i | 6.751 | 41.88 | −9.95 | −135.68 | −300.21 | no |
| 7.0 | 17.513 | 1.52 | −1.503 | 0.43i | 6.635 | 41.16 | −11.84 | −139.22 | −305.43 | no |
| 9.5 | 17.922 | 6.37 | −2.285 | 0.40i | 6.533 | 40.53 | −13.42 | −142.23 | −309.91 | no |

Modes that are imaginary or under 0.1 THz are left out of the sums, and take their entropy with them. So the fit uses the longest run of volumes round the static one in which a real lowest mode keeps a third of its frequency, the share that is left out changes by under 0.05%, the cell relaxed, and the results lie on smooth curves.

The static energy is fitted by a third-order Birch–Murnaghan curve, which gives the calculated pressures within 0.01 GPa, and the phonons' free energy by a parabola, which misses it at 300 K by at most 0.046 meV per atom. Their sum F is least at the equilibrium volume. There B = V·∂²F/∂V², α = (∂s/∂V)/B with s the entropy, and Cp = Cv + T·V·B·α².

| T (K) | Volume (Å³/atom) | B (GPa) | α volume (10⁻⁶/K) | The same to first order | Cp (J/(K mol of atoms)) |
| --- | --- | --- | --- | --- | --- |
| 0 | 16.5060 | 43.1 | 0.0 | 0.0 | 0.000 |
| 50 | 16.5206 | 42.6 | 37.4 | 32.8 | 6.947 |
| 75 | 16.5389 | 42.1 | 50.6 | 44.7 | 10.622 |
| 100 | 16.5618 | 41.5 | 60.0 | 52.8 | 13.566 |
| 125 | 16.5882 | 41.0 | 67.0 | 58.4 | 15.821 |
| 150 | 16.6171 | 40.4 | 72.4 | 62.4 | 17.561 |
| 200 | 16.6810 | 39.1 | 80.4 | 67.3 | 20.042 |
| 250 | 16.7509 | 37.9 | 86.5 | 70.0 | 21.710 |
| 300 | 16.8256 | 36.6 | 91.8 | 71.7 | 22.905 |
| 350 | 16.9052 | 35.3 | 96.9 | 72.8 | 23.817 |

By 400 K the least free energy has left the volumes in the fit, and no value is given.

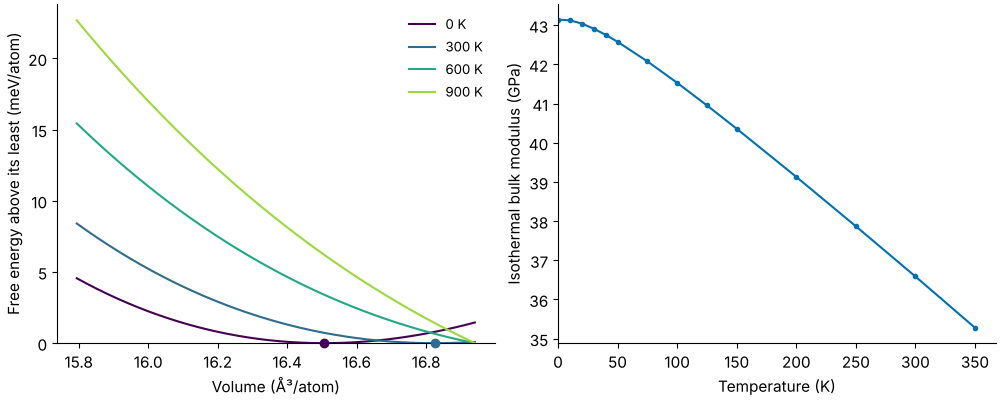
The fitted quasi-harmonic free energy of S8 against volume, each curve measured from its own lowest value, with a dot on each minimum that lies inside the range (left). The bulk modulus is the curvature at the minimum (right).

#### Error bars

The first-order calculation was repeated with a supercell of 240 atoms, a mesh of 6×4×4 and strains of ±1.0%. Its lowest mode is 0.23i THz. At 300 K the two runs give the following.

| Run | α along a (10⁻⁶/K) | along b | along c | α volume | γ = αBV/Cv | Static B (GPa) | Cp (J/(K mol of atoms)) | Entropy (J/(K mol of atoms)) |
| --- | --- | --- | --- | --- | --- | --- | --- | --- |
| Main | 9.42 | 33.52 | 31.42 | 71.71 | 1.42 | 44.10 | 22.63 | 31.03 |
| Repeated | 7.89 | 33.55 | 31.13 | 73.79 | 1.47 | 44.14 | 22.70 | 31.16 |

The fit over volume was repeated without an outer volume.

| Fit | B (GPa) | α volume (10⁻⁶/K) |
| --- | --- | --- |
| All volumes | 36.59 | 91.84 |
| Without the smallest | 35.15 | 97.45 |

| Value | Source | Arithmetic | Change |
| --- | --- | --- | --- |
| Volume expansion, first order (10⁻⁶/K) | supercell, mesh and strain | 73.79 − 71.71 | 2.08 |
| Volume expansion, first order (10⁻⁶/K) | the two theories | 91.84 − 71.71 | 20.13 |
| Volume expansion, quasi-harmonic over volume (10⁻⁶/K) | the two theories | 71.71 − 91.84 | −20.13 |
| Volume expansion, quasi-harmonic over volume (10⁻⁶/K) | the fit's range | 97.45 − 91.84 | 5.61 |
| Grüneisen parameter, αBV/Cv | supercell, mesh and strain | 1.47 − 1.42 | 0.05 |
| Grüneisen parameter, αBV/Cv | the two theories | 20.13 × 0.0199, which is BV/Cv in 10⁶ K | 0.40 |
| Cp (J/(K mol of atoms)) | supercell, mesh and strain | 22.70 − 22.63 | 0.07 |
| Cp (J/(K mol of atoms)) | the expansion's bar | 2 × 20.24/76.68 × 0.75, which is Cp − Cv; 76.68 is the sum of the principal expansions without their signs | 0.40 |
| Vibrational entropy (J/(K mol of atoms)) | supercell, mesh and strain | 31.16 − 31.03 | 0.13 |
| Static bulk modulus (GPa) | supercell, mesh and strain | 44.14 − 44.10 | 0.04 |
| Bulk modulus, quasi-harmonic over volume (GPa) | the fit's range | 35.15 − 36.59 | −1.44 |

A value's bar is the root of the sum of the squares of its changes, and at least one in the last place that is printed.

### The polymorph's values

| At 300 K | Value | Error bar | The bar covers |
| --- | --- | --- | --- |
| Volume expansion, first order (10⁻⁶/K) | 71.7 | ±20.2 | supercell, mesh and strain; the two theories |
| Volume expansion, quasi-harmonic over volume (10⁻⁶/K) | 91.8 | ±20.9 | the two theories; the fit's range |
| Grüneisen parameter, αBV/Cv | 1.42 | ±0.40 | supercell, mesh and strain; the two theories |
| Cp (J/(K mol of atoms)) | 22.63 | ±0.41 | supercell, mesh and strain; the expansion's bar |
| Vibrational entropy (J/(K mol of atoms)) | 31.03 | ±0.13 | supercell, mesh and strain |
| Static bulk modulus (GPa) | 44.1 | ±0.1 | supercell, mesh and strain |
| Bulk modulus, quasi-harmonic over volume (GPa) | 36.6 | ±1.4 | the fit's range |
| Cp (J/(g K)) | 0.374 | ±0.007 | supercell, mesh and strain; the expansion's bar |
| Debye temperature of the hot limit, from the mean square frequency (K) | 527 | not calculated | nothing |

The linear expansion of S8 at 300 K, to first order and in 10⁻⁶/K, is:

| Run | Along a | Along b | Along c | Least principal value | Middle | Greatest |
| --- | --- | --- | --- | --- | --- | --- |
| Main | 9.4 | 33.5 | 31.4 | −2.5 | 33.3 | 40.9 |
| Repeated with other settings | 7.9 | 33.5 | 31.1 | −3.1 | 31.4 | 45.5 |

As a test, six supercells were drawn from the harmonic phonons' own distribution of displacements, with zero-point motion. This is the rms force that the harmonic constants miss in them, as a share of the whole, at the first of 100, 300 and 600 K where it passes 40%. A large share need not shift an element's mean frequency much.

| T (K) | All atoms of S8 | F | Ba | Au |
| --- | --- | --- | --- | --- |
| 600 | 41% | 43% | 47% | 32% |

No bar covers anharmonicity beyond the quasi-harmonic level or the functional's error. With the force constants interpolated between the supercell's own wave vectors, S8 has imaginary modes down to 0.52i THz, which are left out of any sum that meets them. At q = (−3/10, −1/10, 1/10) in the conventional cell's reciprocal axes, interpolation gives 0.52i THz, and a supercell that holds that wave vector gives 0.54 THz. So that mode is an artefact of the interpolation. False softness tends to overstate the atoms' thermal motion, and makes other values that hang on the lowest modes less sure. In S8 41% of the rms force at 600 K isn't harmonic, so its values at that temperature and above are rough. No separate long-range electric term is added to the phonons, so the splitting of longitudinal from transverse optical modes is missing at Γ and rough near it. Values above room temperature assume that the phase survives.

The route over volume fits a parabola to the phonons' free energy and entropy. On the same volumes, other polynomials give:

| T (K) | Fit | Volume expansion (10⁻⁶/K) | Bulk modulus (GPa) |
| --- | --- | --- | --- |
| 300 | Parabola, as above | 91.8 | 36.6 |
| 300 | Cubic | 114.8 | 30.5 |
| 300 | Quartic | 137.1 | 25.9 |

So these quasi-harmonic values hang on the fit's order, which no bar covers. The higher orders also follow the noise more, so they don't replace the parabola's.

## Thermal conductivity of the lattice of polymorph S8

The phonons here are calculated in the learned interatomic potential that was used for the structure search.

Phonons carry heat in two ways. Each mode travels as a particle until it is scattered, which gives κ = Σ c·v·v·τ/V from its heat capacity c, group velocity v and lifetime τ. Where branches lie closer together than their widths, heat also passes between them like a wave. That second part, the coherence, comes from the terms of the Green–Kubo formula that join two different branches at one wave vector, each weighted by a Lorentzian of their difference in frequency with the sum of their widths. It is negligible in simple crystals, but its share grows with temperature, and it can dominate in large or soft cells. Both need the modes' widths, and so the cubic part of the energy.

### Polymorph S8

The structure (60 atoms in the primitive cell) is at rest in the potential, and its harmonic constants come from a supercell of 420 atoms.

#### How anharmonic it is

Six supercells were drawn at each temperature from the harmonic phonons' own distribution of displacements, with zero-point motion and without modes under 0.3 THz. The measure is the rms of the force that the harmonic constants miss, over the rms of the whole force. Perturbation theory is taken here to be rough where that passes 0.4.

| T (K) | All atoms | F | Ba | Au |
| --- | --- | --- | --- | --- |
| 100 | 0.189 | 0.201 | 0.231 | 0.166 |
| 300 | 0.307 | 0.331 | 0.385 | 0.224 |
| 600 | 0.406 | 0.425 | 0.469 | 0.319 |

#### Third-order force constants

Each atom of the primitive cell was moved by ±0.03 Å along each axis, together with each atom within 5.58 Å of it, in a supercell of 120 atoms. That took 101,376 supercells. From the force F on a third atom, Φ = −[F(+,+) − F(+,−) − F(−,+) + F(−,−)]/(4h²), where h is the step. The constants were kept for the 69,624 ordered sets of three atoms, the first in the primitive cell, that all lie within that range of one another. They should not depend on the order of the three, and averaging over the orders changed them by 0.46%. They should also sum to zero over any one atom, since moving the whole crystal costs nothing. The cut-off breaks that rule slightly, and restoring it changed them by 0.64%.

#### Widths

A mode decays into two others, or merges with one, at a rate given by the golden rule, and its width is that rate over 2π. The sum runs over a mesh of 60 wave vectors, of which 31 are distinct, with tetrahedra for the conservation of energy. Natural isotopes add a width that doesn't depend on temperature. Widths here are full widths in THz, and a lifetime is τ = 1/(2π × width). These are the optical modes at Γ. The rule fails for a mode that is wider than its frequency, and overstates the isotopes' width in a flat branch. No separate long-range electric term is added to the phonons, so the splitting of longitudinal from transverse optical modes is missing at Γ and rough near it.

| Mode | THz | Width at 100 K | 300 K | 600 K | From isotopes | Lifetime at 300 K (ps) |
| --- | --- | --- | --- | --- | --- | --- |
| 4 | 1.01 | 0.0224 | 0.0738 | 0.1493 | 0.0000 | 2.16 |
| 5 | 1.08 | 0.0266 | 0.0877 | 0.1773 | 0.0000 | 1.81 |
| 6 | 1.16 | 0.0987 | 0.3205 | 0.6471 | 0.0000 | 0.497 |
| 7 | 1.28 | 0.0232 | 0.0785 | 0.1593 | 0.0000 | 2.03 |
| 8 | 1.34 | 0.0394 | 0.1346 | 0.2734 | 0.0000 | 1.18 |
| 9 | 1.36 | 0.0643 | 0.2122 | 0.4291 | 0.0000 | 0.750 |
| 10 | 1.41 | 0.0463 | 0.1547 | 0.3132 | 0.0000 | 1.03 |
| 11 | 1.46 | 0.0213 | 0.0718 | 0.1456 | 0.0000 | 2.22 |
| 12 | 1.47 | 0.0279 | 0.0945 | 0.1917 | 0.0000 | 1.68 |
| 13 | 1.53 | 0.0237 | 0.0809 | 0.1642 | 0.0000 | 1.97 |
| 14 | 1.53 | 0.0536 | 0.1765 | 0.3570 | 0.0000 | 0.902 |
| 15 | 1.57 | 0.0502 | 0.1632 | 0.3296 | 0.0000 | 0.975 |
| 16 | 1.58 | 0.0282 | 0.0957 | 0.1943 | 0.0000 | 1.66 |
| 17 | 1.68 | 0.0327 | 0.1108 | 0.2249 | 0.0000 | 1.44 |
| 18 | 1.71 | 0.0201 | 0.0691 | 0.1405 | 0.0000 | 2.30 |
| 19 | 1.79 | 0.0639 | 0.2090 | 0.4223 | 0.0001 | 0.761 |
| 20 | 1.89 | 0.0392 | 0.1354 | 0.2753 | 0.0001 | 1.18 |
| 21 | 1.91 | 0.0504 | 0.1702 | 0.3451 | 0.0000 | 0.935 |
| 22 | 1.93 | 0.0305 | 0.1050 | 0.2132 | 0.0000 | 1.52 |
| 23 | 1.94 | 0.0832 | 0.2709 | 0.5470 | 0.0001 | 0.587 |
| 24 | 1.96 | 0.0361 | 0.1220 | 0.2476 | 0.0000 | 1.30 |
| 25 | 2.00 | 0.0444 | 0.1557 | 0.3170 | 0.0001 | 1.02 |
| 26 | 2.07 | 0.0499 | 0.1712 | 0.3479 | 0.0000 | 0.929 |
| 27 | 2.09 | 0.0399 | 0.1317 | 0.2665 | 0.0001 | 1.21 |
| 28 | 2.13 | 0.0605 | 0.2019 | 0.4089 | 0.0000 | 0.788 |
| 29 | 2.16 | 0.0464 | 0.1543 | 0.3123 | 0.0001 | 1.03 |
| 30 | 2.23 | 0.0407 | 0.1361 | 0.2757 | 0.0001 | 1.17 |
| 31 | 2.23 | 0.0555 | 0.1862 | 0.3773 | 0.0000 | 0.854 |
| 32 | 2.31 | 0.0673 | 0.2212 | 0.4472 | 0.0001 | 0.719 |
| 33 | 2.32 | 0.0634 | 0.2058 | 0.4155 | 0.0001 | 0.773 |
| 34 | 2.36 | 0.0550 | 0.1826 | 0.3698 | 0.0001 | 0.871 |
| 35 | 2.40 | 0.0695 | 0.2289 | 0.4628 | 0.0001 | 0.695 |
| 36 | 2.46 | 0.0836 | 0.2719 | 0.5491 | 0.0001 | 0.585 |
| 37 | 2.48 | 0.0678 | 0.2218 | 0.4483 | 0.0002 | 0.717 |
| 38 | 2.56 | 0.0700 | 0.2335 | 0.4729 | 0.0002 | 0.681 |
| 39 | 2.61 | 0.0665 | 0.2203 | 0.4457 | 0.0002 | 0.722 |
| 40 | 2.64 | 0.0801 | 0.2717 | 0.5512 | 0.0001 | 0.586 |
| 41 | 2.74 | 0.0669 | 0.2379 | 0.4854 | 0.0001 | 0.669 |
| 42 | 2.82 | 0.0675 | 0.2305 | 0.4682 | 0.0001 | 0.690 |
| 43 | 2.86 | 0.0611 | 0.2066 | 0.4192 | 0.0002 | 0.770 |
| 44 | 2.90 | 0.0951 | 0.3114 | 0.6297 | 0.0001 | 0.511 |
| 45 | 2.99 | 0.0709 | 0.2321 | 0.4695 | 0.0001 | 0.686 |
| 46 | 3.01 | 0.1088 | 0.3479 | 0.7017 | 0.0001 | 0.457 |
| 47 | 3.03 | 0.0756 | 0.2505 | 0.5073 | 0.0001 | 0.635 |
| 48 | 3.05 | 0.0739 | 0.2467 | 0.5000 | 0.0002 | 0.645 |
| 49 | 3.12 | 0.1281 | 0.4134 | 0.8346 | 0.0001 | 0.385 |
| 50 | 3.15 | 0.1038 | 0.3394 | 0.6863 | 0.0002 | 0.469 |
| 51 | 3.20 | 0.1110 | 0.3650 | 0.7387 | 0.0002 | 0.436 |
| 52 | 3.38 | 0.0979 | 0.3257 | 0.6603 | 0.0002 | 0.488 |
| 53 | 3.39 | 0.0743 | 0.2457 | 0.4977 | 0.0001 | 0.648 |
| 54 | 3.40 | 0.0926 | 0.2992 | 0.6043 | 0.0001 | 0.532 |
| 55 | 3.45 | 0.0931 | 0.3053 | 0.6176 | 0.0001 | 0.521 |
| 56 | 3.48 | 0.1452 | 0.4671 | 0.9429 | 0.0003 | 0.340 |
| 57 | 3.51 | 0.1126 | 0.3632 | 0.7334 | 0.0002 | 0.438 |
| 58 | 3.68 | 0.1350 | 0.4291 | 0.8648 | 0.0002 | 0.371 |
| 59 | 3.77 | 0.1095 | 0.3523 | 0.7111 | 0.0001 | 0.452 |
| 60 | 3.88 | 0.1085 | 0.3634 | 0.7373 | 0.0005 | 0.437 |
| 61 | 3.93 | 0.1228 | 0.3820 | 0.7680 | 0.0001 | 0.417 |
| 62 | 3.95 | 0.1144 | 0.3728 | 0.7539 | 0.0005 | 0.426 |
| 63 | 4.18 | 0.1193 | 0.3896 | 0.7881 | 0.0006 | 0.408 |
| 64 | 4.25 | 0.1145 | 0.3619 | 0.7297 | 0.0006 | 0.439 |
| 65 | 4.32 | 0.1398 | 0.4336 | 0.8719 | 0.0001 | 0.367 |
| 66 | 4.50 | 0.1268 | 0.3993 | 0.8046 | 0.0001 | 0.398 |
| 67 | 4.53 | 0.1641 | 0.5070 | 1.0193 | 0.0000 | 0.314 |
| 68 | 4.61 | 0.1357 | 0.4312 | 0.8701 | 0.0000 | 0.369 |
| 69 | 4.65 | 0.1204 | 0.3830 | 0.7727 | 0.0000 | 0.416 |
| 70 | 4.65 | 0.1645 | 0.5144 | 1.0362 | 0.0001 | 0.309 |
| 71 | 4.66 | 0.1533 | 0.4870 | 0.9826 | 0.0001 | 0.327 |
| 72 | 4.77 | 0.1497 | 0.4654 | 0.9368 | 0.0001 | 0.342 |
| 73 | 4.81 | 0.1445 | 0.4518 | 0.9103 | 0.0000 | 0.352 |
| 74 | 4.93 | 0.1437 | 0.4537 | 0.9148 | 0.0001 | 0.351 |
| 75 | 4.94 | 0.1274 | 0.3989 | 0.8035 | 0.0000 | 0.399 |
| 76 | 4.98 | 0.1598 | 0.4997 | 1.0068 | 0.0001 | 0.318 |
| 77 | 5.01 | 0.1450 | 0.4684 | 0.9473 | 0.0003 | 0.340 |
| 78 | 5.03 | 0.1430 | 0.4477 | 0.9023 | 0.0001 | 0.355 |
| 79 | 5.06 | 0.1579 | 0.4868 | 0.9789 | 0.0001 | 0.327 |
| 80 | 5.15 | 0.1429 | 0.4370 | 0.8780 | 0.0001 | 0.364 |
| 81 | 5.18 | 0.1443 | 0.4539 | 0.9146 | 0.0000 | 0.351 |
| 82 | 5.19 | 0.1348 | 0.4242 | 0.8550 | 0.0001 | 0.375 |
| 83 | 5.26 | 0.1488 | 0.4595 | 0.9245 | 0.0000 | 0.346 |
| 84 | 5.35 | 0.1534 | 0.4778 | 0.9617 | 0.0001 | 0.333 |
| 85 | 5.38 | 0.1318 | 0.4179 | 0.8432 | 0.0001 | 0.381 |
| 86 | 5.64 | 0.1682 | 0.4995 | 1.0001 | 0.0001 | 0.319 |
| 87 | 5.65 | 0.1495 | 0.4527 | 0.9088 | 0.0000 | 0.352 |
| 88 | 5.65 | 0.1050 | 0.3320 | 0.6696 | 0.0001 | 0.479 |
| 89 | 5.69 | 0.2136 | 0.6388 | 1.2804 | 0.0000 | 0.249 |
| 90 | 5.89 | 0.1577 | 0.4850 | 0.9755 | 0.0000 | 0.328 |
| 91 | 5.96 | 0.1563 | 0.4619 | 0.9241 | 0.0000 | 0.345 |
| 92 | 6.00 | 0.1382 | 0.4218 | 0.8474 | 0.0000 | 0.377 |
| 93 | 6.05 | 0.1654 | 0.5073 | 1.0198 | 0.0000 | 0.314 |
| 94 | 6.09 | 0.1397 | 0.4159 | 0.8329 | 0.0000 | 0.383 |
| 95 | 6.10 | 0.1571 | 0.4586 | 0.9163 | 0.0000 | 0.347 |
| 96 | 6.30 | 0.1551 | 0.4661 | 0.9350 | 0.0000 | 0.341 |
| 97 | 6.37 | 0.0592 | 0.1748 | 0.3497 | 0.0000 | 0.911 |
| 98 | 6.44 | 0.1040 | 0.3103 | 0.6216 | 0.0000 | 0.513 |
| 99 | 6.48 | 0.1216 | 0.3626 | 0.7266 | 0.0000 | 0.439 |
| 100 | 6.59 | 0.1780 | 0.5129 | 1.0233 | 0.0000 | 0.310 |
| 101 | 6.61 | 0.0430 | 0.1247 | 0.2490 | 0.0000 | 1.28 |
| 102 | 6.81 | 0.1049 | 0.2980 | 0.5936 | 0.0000 | 0.534 |
| 103 | 6.85 | 0.1044 | 0.2902 | 0.5767 | 0.0000 | 0.548 |
| 104 | 6.97 | 0.1022 | 0.2909 | 0.5799 | 0.0000 | 0.547 |
| 105 | 6.99 | 0.1133 | 0.3152 | 0.6264 | 0.0000 | 0.505 |
| 106 | 7.01 | 0.1611 | 0.4528 | 0.9008 | 0.0000 | 0.351 |
| 107 | 7.07 | 0.0850 | 0.2362 | 0.4693 | 0.0000 | 0.674 |
| 108 | 7.17 | 0.0977 | 0.2727 | 0.5422 | 0.0000 | 0.584 |
| 109 | 7.19 | 0.1065 | 0.2959 | 0.5880 | 0.0000 | 0.538 |
| 110 | 7.25 | 0.0643 | 0.1875 | 0.3751 | 0.0000 | 0.849 |
| 111 | 7.31 | 0.0855 | 0.2363 | 0.4694 | 0.0000 | 0.673 |
| 112 | 7.32 | 0.0940 | 0.2602 | 0.5167 | 0.0000 | 0.612 |
| 113 | 7.32 | 0.0991 | 0.2749 | 0.5460 | 0.0000 | 0.579 |
| 114 | 7.34 | 0.1113 | 0.3009 | 0.5960 | 0.0000 | 0.529 |
| 115 | 7.37 | 0.0920 | 0.2525 | 0.5011 | 0.0000 | 0.630 |
| 116 | 7.45 | 0.0917 | 0.2565 | 0.5104 | 0.0000 | 0.620 |
| 117 | 7.48 | 0.0951 | 0.2654 | 0.5278 | 0.0000 | 0.600 |
| 118 | 7.50 | 0.0731 | 0.2062 | 0.4106 | 0.0000 | 0.772 |
| 119 | 7.54 | 0.0977 | 0.2730 | 0.5429 | 0.0000 | 0.583 |
| 120 | 7.66 | 0.1036 | 0.2861 | 0.5684 | 0.0000 | 0.556 |
| 121 | 7.67 | 0.0915 | 0.2457 | 0.4870 | 0.0000 | 0.648 |
| 122 | 7.73 | 0.1216 | 0.3356 | 0.6668 | 0.0000 | 0.474 |
| 123 | 7.74 | 0.1078 | 0.3016 | 0.6002 | 0.0000 | 0.528 |
| 124 | 7.76 | 0.0840 | 0.2268 | 0.4495 | 0.0000 | 0.702 |
| 125 | 7.83 | 0.1026 | 0.2708 | 0.5354 | 0.0000 | 0.588 |
| 126 | 7.95 | 0.0936 | 0.2451 | 0.4840 | 0.0000 | 0.649 |
| 127 | 8.09 | 0.1595 | 0.4479 | 0.8913 | 0.0000 | 0.355 |
| 128 | 8.12 | 0.0910 | 0.2406 | 0.4761 | 0.0000 | 0.662 |
| 129 | 8.17 | 0.0757 | 0.2009 | 0.3973 | 0.0000 | 0.792 |
| 130 | 8.22 | 0.1385 | 0.3810 | 0.7564 | 0.0000 | 0.418 |
| 131 | 8.26 | 0.1620 | 0.4380 | 0.8676 | 0.0000 | 0.363 |
| 132 | 8.33 | 0.0990 | 0.2675 | 0.5305 | 0.0000 | 0.595 |
| 133 | 8.38 | 0.0759 | 0.2087 | 0.4150 | 0.0000 | 0.763 |
| 134 | 8.39 | 0.1747 | 0.4680 | 0.9261 | 0.0000 | 0.340 |
| 135 | 8.48 | 0.1340 | 0.3612 | 0.7166 | 0.0000 | 0.441 |
| 136 | 8.55 | 0.1041 | 0.2828 | 0.5607 | 0.0000 | 0.563 |
| 137 | 8.60 | 0.1216 | 0.3362 | 0.6678 | 0.0000 | 0.473 |
| 138 | 8.60 | 0.0967 | 0.2607 | 0.5163 | 0.0000 | 0.611 |
| 139 | 8.70 | 0.1139 | 0.3049 | 0.6032 | 0.0000 | 0.522 |
| 140 | 8.70 | 0.1058 | 0.2815 | 0.5564 | 0.0000 | 0.565 |
| 141 | 8.75 | 0.1127 | 0.3020 | 0.5977 | 0.0000 | 0.527 |
| 142 | 8.81 | 0.1153 | 0.3171 | 0.6290 | 0.0000 | 0.502 |
| 143 | 8.82 | 0.1475 | 0.3951 | 0.7812 | 0.0000 | 0.403 |
| 144 | 9.01 | 0.1452 | 0.3828 | 0.7556 | 0.0000 | 0.416 |
| 145 | 9.09 | 0.1446 | 0.3810 | 0.7523 | 0.0000 | 0.418 |
| 146 | 9.27 | 0.1920 | 0.4801 | 0.9411 | 0.0000 | 0.332 |
| 147 | 9.37 | 0.2125 | 0.5403 | 1.0613 | 0.0000 | 0.295 |
| 148 | 9.62 | 0.1811 | 0.4433 | 0.8664 | 0.0000 | 0.359 |
| 149 | 9.78 | 0.1947 | 0.4774 | 0.9335 | 0.0000 | 0.333 |
| 150 | 9.79 | 0.1986 | 0.4833 | 0.9440 | 0.0000 | 0.329 |
| 151 | 9.90 | 0.2028 | 0.4920 | 0.9611 | 0.0000 | 0.323 |
| 152 | 9.99 | 0.2088 | 0.4992 | 0.9730 | 0.0000 | 0.319 |
| 153 | 10.15 | 0.1970 | 0.4726 | 0.9224 | 0.0000 | 0.337 |
| 154 | 10.27 | 0.1904 | 0.4611 | 0.9007 | 0.0000 | 0.345 |
| 155 | 10.37 | 0.2076 | 0.4896 | 0.9519 | 0.0000 | 0.325 |
| 156 | 10.42 | 0.1896 | 0.4515 | 0.8793 | 0.0000 | 0.352 |
| 157 | 16.84 | 0.0253 | 0.0774 | 0.1566 | 0.0000 | 2.06 |
| 158 | 16.87 | 0.0478 | 0.1188 | 0.2334 | 0.0000 | 1.34 |
| 159 | 16.88 | 0.0339 | 0.0957 | 0.1914 | 0.0000 | 1.66 |
| 160 | 16.88 | 0.0258 | 0.0800 | 0.1621 | 0.0000 | 1.99 |
| 161 | 16.98 | 0.0335 | 0.0851 | 0.1679 | 0.0000 | 1.87 |
| 162 | 17.15 | 0.0259 | 0.0760 | 0.1529 | 0.0000 | 2.09 |
| 163 | 17.60 | 0.0177 | 0.0446 | 0.0873 | 0.0000 | 3.57 |
| 164 | 17.66 | 0.0207 | 0.0488 | 0.0945 | 0.0000 | 3.26 |
| 165 | 17.78 | 0.0169 | 0.0405 | 0.0785 | 0.0000 | 3.93 |
| 166 | 17.79 | 0.0229 | 0.0572 | 0.1115 | 0.0000 | 2.78 |
| 167 | 17.87 | 0.0215 | 0.0522 | 0.1013 | 0.0000 | 3.05 |
| 168 | 17.87 | 0.0178 | 0.0429 | 0.0832 | 0.0000 | 3.71 |
| 169 | 17.91 | 0.0241 | 0.0562 | 0.1083 | 0.0000 | 2.83 |
| 170 | 17.97 | 0.0171 | 0.0417 | 0.0809 | 0.0000 | 3.82 |
| 171 | 18.01 | 0.0224 | 0.0498 | 0.0953 | 0.0000 | 3.19 |
| 172 | 18.05 | 0.0206 | 0.0460 | 0.0881 | 0.0000 | 3.46 |
| 173 | 18.08 | 0.0198 | 0.0465 | 0.0897 | 0.0000 | 3.42 |
| 174 | 18.09 | 0.0220 | 0.0502 | 0.0964 | 0.0000 | 3.17 |
| 175 | 18.30 | 0.0175 | 0.0447 | 0.0874 | 0.0000 | 3.56 |
| 176 | 18.39 | 0.0301 | 0.0686 | 0.1315 | 0.0000 | 2.32 |
| 177 | 18.45 | 0.0381 | 0.0911 | 0.1757 | 0.0000 | 1.75 |
| 178 | 18.52 | 0.0218 | 0.0522 | 0.1007 | 0.0000 | 3.05 |
| 179 | 18.61 | 0.0318 | 0.0776 | 0.1501 | 0.0000 | 2.05 |
| 180 | 18.73 | 0.0211 | 0.0524 | 0.1017 | 0.0000 | 3.04 |

Over the whole mesh at 300 K, with the branches numbered by frequency and the means weighted by heat capacity:

| Branch | Mean THz | Heat capacity (kJ/(m³ K)) | Mean speed (km/s) | Mean width (THz) | Particle conductivity (mW/(m K)) |
| --- | --- | --- | --- | --- | --- |
| 1 | 0.58 | 12.4 | 2.550 | 0.0702 | 152.7 |
| 2 | 0.76 | 13.8 | 1.446 | 0.0896 | 61.8 |
| 3 | 0.92 | 13.8 | 1.395 | 0.0976 | 43.9 |
| 4 | 1.02 | 14.0 | 0.860 | 0.1241 | 7.8 |
| 5 | 1.08 | 14.0 | 0.917 | 0.1010 | 12.0 |
| 6 | 1.14 | 14.0 | 0.731 | 0.1024 | 5.9 |
| 7 | 1.22 | 14.0 | 0.631 | 0.1070 | 3.5 |
| 8 | 1.28 | 14.0 | 0.436 | 0.1177 | 1.8 |
| 9 | 1.33 | 14.0 | 0.439 | 0.1237 | 1.7 |
| 10 | 1.37 | 14.0 | 0.500 | 0.1158 | 2.1 |
| 11 | 1.42 | 14.0 | 0.470 | 0.1208 | 2.5 |
| 12 | 1.47 | 14.0 | 0.549 | 0.1133 | 2.7 |
| 13 | 1.51 | 14.0 | 0.483 | 0.1205 | 1.9 |
| 14 | 1.56 | 14.0 | 0.524 | 0.1176 | 2.1 |
| 15 | 1.61 | 14.0 | 0.479 | 0.1214 | 1.8 |
| 16 | 1.65 | 14.0 | 0.445 | 0.1261 | 1.4 |
| 17 | 1.71 | 14.0 | 0.458 | 0.1365 | 1.4 |
| 18 | 1.75 | 14.0 | 0.401 | 0.1464 | 1.0 |
| 19 | 1.81 | 14.0 | 0.346 | 0.1497 | 0.8 |
| 20 | 1.84 | 14.0 | 0.376 | 0.1381 | 0.9 |
| 21 | 1.89 | 14.0 | 0.376 | 0.1471 | 1.0 |
| 22 | 1.94 | 13.9 | 0.388 | 0.1587 | 0.9 |
| 23 | 1.98 | 13.9 | 0.336 | 0.1672 | 0.6 |
| 24 | 2.01 | 13.9 | 0.335 | 0.1650 | 0.7 |
| 25 | 2.05 | 13.9 | 0.346 | 0.1652 | 0.7 |
| 26 | 2.09 | 13.9 | 0.324 | 0.1635 | 0.7 |
| 27 | 2.12 | 13.9 | 0.390 | 0.1769 | 0.8 |
| 28 | 2.16 | 13.9 | 0.369 | 0.1815 | 0.6 |
| 29 | 2.20 | 13.9 | 0.342 | 0.1745 | 0.6 |
| 30 | 2.24 | 13.9 | 0.316 | 0.1733 | 0.5 |
| 31 | 2.28 | 13.9 | 0.351 | 0.1743 | 0.6 |
| 32 | 2.32 | 13.9 | 0.328 | 0.1937 | 0.5 |
| 33 | 2.35 | 13.9 | 0.346 | 0.1950 | 0.5 |
| 34 | 2.39 | 13.9 | 0.344 | 0.1895 | 0.6 |
| 35 | 2.43 | 13.9 | 0.355 | 0.2079 | 0.6 |
| 36 | 2.48 | 13.9 | 0.356 | 0.2012 | 0.6 |
| 37 | 2.52 | 13.9 | 0.381 | 0.2248 | 0.6 |
| 38 | 2.56 | 13.9 | 0.367 | 0.2393 | 0.5 |
| 39 | 2.61 | 13.9 | 0.379 | 0.2194 | 0.6 |
| 40 | 2.65 | 13.8 | 0.398 | 0.2239 | 0.6 |
| 41 | 2.70 | 13.8 | 0.409 | 0.2333 | 0.7 |
| 42 | 2.75 | 13.8 | 0.386 | 0.2503 | 0.5 |
| 43 | 2.80 | 13.8 | 0.380 | 0.2569 | 0.6 |
| 44 | 2.84 | 13.8 | 0.420 | 0.2624 | 0.7 |
| 45 | 2.90 | 13.8 | 0.436 | 0.2632 | 0.7 |
| 46 | 2.96 | 13.8 | 0.441 | 0.2756 | 0.7 |
| 47 | 3.00 | 13.8 | 0.433 | 0.2771 | 0.6 |
| 48 | 3.05 | 13.8 | 0.418 | 0.2833 | 0.6 |
| 49 | 3.11 | 13.8 | 0.475 | 0.2947 | 0.8 |
| 50 | 3.18 | 13.8 | 0.413 | 0.3058 | 0.5 |
| 51 | 3.24 | 13.7 | 0.356 | 0.3306 | 0.3 |
| 52 | 3.32 | 13.7 | 0.472 | 0.3345 | 0.7 |
| 53 | 3.38 | 13.7 | 0.440 | 0.3271 | 0.5 |
| 54 | 3.43 | 13.7 | 0.399 | 0.3519 | 0.4 |
| 55 | 3.51 | 13.7 | 0.419 | 0.3657 | 0.4 |
| 56 | 3.58 | 13.7 | 0.403 | 0.3678 | 0.4 |
| 57 | 3.64 | 13.7 | 0.493 | 0.3602 | 0.6 |
| 58 | 3.73 | 13.6 | 0.503 | 0.3667 | 0.7 |
| 59 | 3.83 | 13.6 | 0.483 | 0.3525 | 0.7 |
| 60 | 3.91 | 13.6 | 0.696 | 0.3414 | 1.4 |
| 61 | 3.99 | 13.6 | 0.468 | 0.3654 | 0.6 |
| 62 | 4.06 | 13.6 | 0.442 | 0.3781 | 0.5 |
| 63 | 4.14 | 13.6 | 0.390 | 0.3767 | 0.4 |
| 64 | 4.22 | 13.5 | 0.377 | 0.4067 | 0.3 |
| 65 | 4.28 | 13.5 | 0.302 | 0.4207 | 0.2 |
| 66 | 4.37 | 13.5 | 0.444 | 0.4071 | 0.4 |
| 67 | 4.45 | 13.5 | 0.517 | 0.4334 | 0.7 |
| 68 | 4.52 | 13.5 | 0.596 | 0.4046 | 1.0 |
| 69 | 4.59 | 13.4 | 0.570 | 0.4173 | 0.9 |
| 70 | 4.66 | 13.4 | 0.295 | 0.4648 | 0.2 |
| 71 | 4.72 | 13.4 | 0.399 | 0.4689 | 0.3 |
| 72 | 4.78 | 13.4 | 0.335 | 0.4585 | 0.2 |
| 73 | 4.82 | 13.4 | 0.323 | 0.4747 | 0.2 |
| 74 | 4.87 | 13.4 | 0.344 | 0.4599 | 0.2 |
| 75 | 4.92 | 13.4 | 0.278 | 0.4437 | 0.2 |
| 76 | 4.97 | 13.3 | 0.255 | 0.4569 | 0.1 |
| 77 | 5.00 | 13.3 | 0.276 | 0.4484 | 0.2 |
| 78 | 5.03 | 13.3 | 0.299 | 0.4410 | 0.2 |
| 79 | 5.07 | 13.3 | 0.324 | 0.4609 | 0.2 |
| 80 | 5.12 | 13.3 | 0.329 | 0.4603 | 0.2 |
| 81 | 5.17 | 13.3 | 0.322 | 0.4439 | 0.2 |
| 82 | 5.22 | 13.3 | 0.297 | 0.4388 | 0.2 |
| 83 | 5.28 | 13.3 | 0.343 | 0.4349 | 0.2 |
| 84 | 5.32 | 13.2 | 0.332 | 0.4418 | 0.2 |
| 85 | 5.37 | 13.2 | 0.327 | 0.4441 | 0.2 |
| 86 | 5.47 | 13.2 | 0.381 | 0.4515 | 0.3 |
| 87 | 5.55 | 13.2 | 0.403 | 0.4649 | 0.3 |
| 88 | 5.64 | 13.1 | 0.325 | 0.4156 | 0.2 |
| 89 | 5.77 | 13.1 | 0.320 | 0.4374 | 0.2 |
| 90 | 5.82 | 13.1 | 0.354 | 0.4379 | 0.2 |
| 91 | 5.92 | 13.1 | 0.269 | 0.4360 | 0.1 |
| 92 | 5.96 | 13.0 | 0.361 | 0.4337 | 0.3 |
| 93 | 6.13 | 13.0 | 0.367 | 0.4638 | 0.2 |
| 94 | 6.20 | 13.0 | 0.346 | 0.4569 | 0.2 |
| 95 | 6.29 | 12.9 | 0.361 | 0.4096 | 0.3 |
| 96 | 6.37 | 12.9 | 0.371 | 0.3795 | 0.3 |
| 97 | 6.46 | 12.9 | 0.369 | 0.3021 | 0.4 |
| 98 | 6.53 | 12.8 | 0.427 | 0.2978 | 0.5 |
| 99 | 6.61 | 12.8 | 0.308 | 0.3419 | 0.2 |
| 100 | 6.67 | 12.8 | 0.365 | 0.3238 | 0.4 |
| 101 | 6.74 | 12.8 | 0.392 | 0.3310 | 0.4 |
| 102 | 6.81 | 12.7 | 0.311 | 0.3062 | 0.3 |
| 103 | 6.86 | 12.7 | 0.308 | 0.3535 | 0.2 |
| 104 | 6.93 | 12.7 | 0.381 | 0.3378 | 0.3 |
| 105 | 6.97 | 12.7 | 0.234 | 0.2934 | 0.2 |
| 106 | 7.02 | 12.7 | 0.239 | 0.3022 | 0.2 |
| 107 | 7.07 | 12.7 | 0.307 | 0.3549 | 0.2 |
| 108 | 7.15 | 12.6 | 0.184 | 0.2862 | 0.1 |
| 109 | 7.20 | 12.6 | 0.186 | 0.3010 | 0.1 |
| 110 | 7.25 | 12.6 | 0.236 | 0.3000 | 0.2 |
| 111 | 7.29 | 12.6 | 0.162 | 0.2728 | 0.1 |
| 112 | 7.33 | 12.6 | 0.097 | 0.2278 | 0.0 |
| 113 | 7.35 | 12.5 | 0.151 | 0.2333 | 0.1 |
| 114 | 7.38 | 12.5 | 0.162 | 0.2594 | 0.1 |
| 115 | 7.41 | 12.5 | 0.158 | 0.2499 | 0.1 |
| 116 | 7.45 | 12.5 | 0.162 | 0.2301 | 0.1 |
| 117 | 7.49 | 12.5 | 0.130 | 0.2085 | 0.1 |
| 118 | 7.53 | 12.5 | 0.210 | 0.2321 | 0.2 |
| 119 | 7.59 | 12.5 | 0.230 | 0.2686 | 0.2 |
| 120 | 7.66 | 12.4 | 0.184 | 0.3076 | 0.1 |
| 121 | 7.71 | 12.4 | 0.205 | 0.2813 | 0.1 |
| 122 | 7.75 | 12.4 | 0.206 | 0.3050 | 0.1 |
| 123 | 7.80 | 12.4 | 0.274 | 0.2713 | 0.2 |
| 124 | 7.87 | 12.3 | 0.280 | 0.3076 | 0.2 |
| 125 | 7.95 | 12.3 | 0.196 | 0.2719 | 0.1 |
| 126 | 7.99 | 12.3 | 0.210 | 0.2709 | 0.1 |
| 127 | 8.05 | 12.3 | 0.233 | 0.2920 | 0.2 |
| 128 | 8.12 | 12.2 | 0.275 | 0.3321 | 0.2 |
| 129 | 8.17 | 12.2 | 0.172 | 0.2956 | 0.1 |
| 130 | 8.24 | 12.2 | 0.234 | 0.3435 | 0.1 |
| 131 | 8.30 | 12.2 | 0.199 | 0.3255 | 0.1 |
| 132 | 8.34 | 12.1 | 0.158 | 0.2882 | 0.1 |
| 133 | 8.38 | 12.1 | 0.206 | 0.3122 | 0.1 |
| 134 | 8.45 | 12.1 | 0.212 | 0.3323 | 0.1 |
| 135 | 8.50 | 12.1 | 0.201 | 0.3157 | 0.1 |
| 136 | 8.55 | 12.1 | 0.205 | 0.2903 | 0.1 |
| 137 | 8.60 | 12.0 | 0.197 | 0.2650 | 0.1 |
| 138 | 8.65 | 12.0 | 0.233 | 0.2886 | 0.1 |
| 139 | 8.69 | 12.0 | 0.186 | 0.2954 | 0.1 |
| 140 | 8.74 | 12.0 | 0.234 | 0.3134 | 0.1 |
| 141 | 8.82 | 11.9 | 0.345 | 0.3394 | 0.3 |
| 142 | 8.90 | 11.9 | 0.469 | 0.3736 | 0.5 |
| 143 | 9.00 | 11.9 | 0.508 | 0.4090 | 0.6 |
| 144 | 9.10 | 11.8 | 0.406 | 0.4217 | 0.3 |
| 145 | 9.20 | 11.8 | 0.413 | 0.4319 | 0.3 |
| 146 | 9.38 | 11.7 | 0.582 | 0.4767 | 0.7 |
| 147 | 9.50 | 11.6 | 0.571 | 0.4990 | 0.5 |
| 148 | 9.63 | 11.6 | 0.525 | 0.4799 | 0.4 |
| 149 | 9.77 | 11.5 | 0.452 | 0.4806 | 0.3 |
| 150 | 9.87 | 11.5 | 0.392 | 0.4741 | 0.2 |
| 151 | 9.96 | 11.4 | 0.430 | 0.4572 | 0.3 |
| 152 | 10.05 | 11.4 | 0.396 | 0.4637 | 0.2 |
| 153 | 10.19 | 11.3 | 0.555 | 0.4773 | 0.5 |
| 154 | 10.31 | 11.3 | 0.429 | 0.4755 | 0.3 |
| 155 | 10.42 | 11.2 | 0.397 | 0.4846 | 0.3 |
| 156 | 10.53 | 11.2 | 0.599 | 0.4550 | 0.6 |
| 157 | 16.85 | 7.9 | 0.079 | 0.0873 | 0.0 |
| 158 | 16.86 | 7.9 | 0.085 | 0.1015 | 0.0 |
| 159 | 16.88 | 7.9 | 0.075 | 0.0896 | 0.0 |
| 160 | 16.90 | 7.9 | 0.078 | 0.0814 | 0.0 |
| 161 | 16.98 | 7.9 | 0.076 | 0.0784 | 0.0 |
| 162 | 17.15 | 7.8 | 0.041 | 0.0791 | 0.0 |
| 163 | 17.63 | 7.5 | 0.127 | 0.0459 | 0.2 |
| 164 | 17.67 | 7.5 | 0.144 | 0.0478 | 0.2 |
| 165 | 17.72 | 7.5 | 0.177 | 0.0487 | 0.3 |
| 166 | 17.80 | 7.4 | 0.171 | 0.0476 | 0.3 |
| 167 | 17.86 | 7.4 | 0.240 | 0.0446 | 0.6 |
| 168 | 17.91 | 7.4 | 0.211 | 0.0484 | 0.5 |
| 169 | 17.94 | 7.4 | 0.185 | 0.0538 | 0.3 |
| 170 | 18.01 | 7.3 | 0.224 | 0.0459 | 0.5 |
| 171 | 18.05 | 7.3 | 0.247 | 0.0464 | 0.7 |
| 172 | 18.10 | 7.3 | 0.230 | 0.0519 | 0.5 |
| 173 | 18.14 | 7.3 | 0.274 | 0.0530 | 0.7 |
| 174 | 18.19 | 7.3 | 0.315 | 0.0565 | 0.9 |
| 175 | 18.27 | 7.2 | 0.291 | 0.0523 | 0.8 |
| 176 | 18.34 | 7.2 | 0.385 | 0.0501 | 1.6 |
| 177 | 18.42 | 7.1 | 0.512 | 0.0603 | 2.1 |
| 178 | 18.53 | 7.1 | 0.555 | 0.0575 | 2.5 |
| 179 | 18.65 | 7.0 | 0.648 | 0.0609 | 3.1 |
| 180 | 18.80 | 7.0 | 1.107 | 0.0829 | 6.3 |

The heat capacity comes to 2.22 MJ/(m³ K), and the last column to 0.382 W/(m K). The mean mode moves at 0.38 km/s and has a width of 0.28 THz, against a mean spacing between branches of 19.27/180 = 0.11 THz. Weighted by the particle conductivity, the median speed is 2.46 km/s, the median lifetime 3.5 ps and the median mean free path 10 nm.

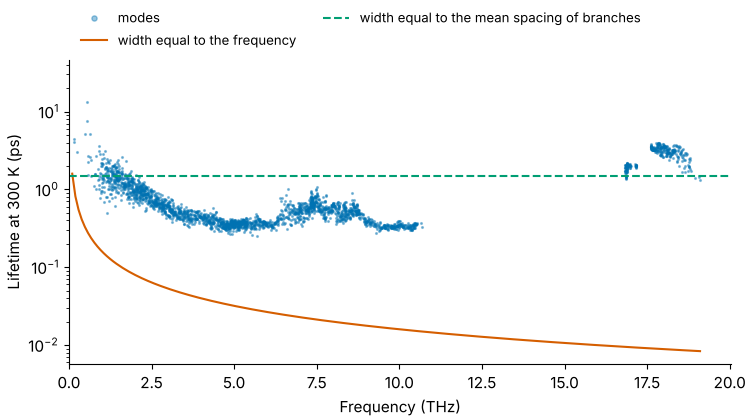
The lifetimes at 300 K of 2,500 modes of S8, picked at random from the mesh's distinct wave vectors. Modes below the dashed line overlap their neighbours, as do some above it where branches crowd. Below the solid line a mode would hardly oscillate, and none of those drawn lies there.

#### The conductivity

Conductivities are in W/(m K). x, y and z are the Cartesian axes in which the conventional cell's unit vectors are a = (1.000, 0.000, 0.000), b = (0.283, 0.959, 0.000), c = (0.243, 0.361, 0.900).

| T (K) | xx | yy | zz | yz | xz | xy | Mean as particles | Mean between branches | Mean in total | Width ÷ frequency, capped at 100%, mean by heat capacity |
| --- | --- | --- | --- | --- | --- | --- | --- | --- | --- | --- |
| 50 | 2.283 | 2.877 | 3.124 | 0.969 | 1.235 | 1.193 | 2.610 | 0.151 | 2.761 | 1.2% |
| 100 | 1.230 | 1.438 | 1.627 | 0.330 | 0.525 | 0.481 | 1.132 | 0.300 | 1.431 | 2.5% |
| 150 | 0.981 | 1.093 | 1.260 | 0.169 | 0.341 | 0.305 | 0.739 | 0.372 | 1.111 | 3.6% |
| 200 | 0.872 | 0.942 | 1.096 | 0.098 | 0.255 | 0.227 | 0.558 | 0.412 | 0.970 | 4.6% |
| 300 | 0.765 | 0.800 | 0.935 | 0.037 | 0.172 | 0.153 | 0.382 | 0.452 | 0.834 | 6.6% |
| 400 | 0.706 | 0.730 | 0.851 | 0.012 | 0.131 | 0.117 | 0.292 | 0.470 | 0.762 | 8.6% |
| 500 | 0.667 | 0.687 | 0.797 | 0.001 | 0.106 | 0.096 | 0.236 | 0.481 | 0.717 | 10.5% |
| 600 | 0.638 | 0.658 | 0.759 | −0.005 | 0.090 | 0.082 | 0.198 | 0.487 | 0.685 | 12.6% |
| 750 | 0.606 | 0.630 | 0.720 | −0.008 | 0.073 | 0.067 | 0.160 | 0.492 | 0.652 | 15.6% |
| 900 | 0.583 | 0.611 | 0.693 | −0.008 | 0.061 | 0.057 | 0.133 | 0.495 | 0.629 | 18.6% |

At 300 K the principal values are 0.591, 0.820 and 1.09, and the terms between branches give 54% of the mean. From 300 to 600 K the mean goes as T to the power −0.28, where particles with a classical heat capacity would give −1. The value at 50 K hangs on few modes, and is the least sure.

With the heat capacity C, the mean conductivity gives the diffusivity κ/C, which sets how fast a change of temperature spreads, and the effusivity √(κC), which sets how much heat a surface takes up.

| T (K) | κ (W/(m K)) | C (MJ/(m³ K)) | Diffusivity (mm²/s) | Effusivity (W √s/(m² K)) |
| --- | --- | --- | --- | --- |
| 100 | 1.43 | 1.35 | 1.06 | 1390 |
| 300 | 0.834 | 2.22 | 0.376 | 1360 |
| 600 | 0.685 | 2.44 | 0.281 | 1290 |

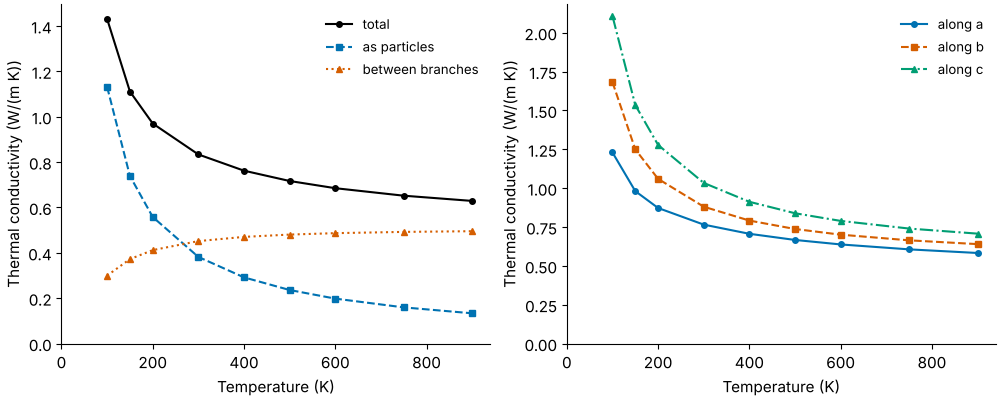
The lattice's thermal conductivity of S8, from the first run (on a mesh, with Lorentzian lines), as the mean over directions with its two parts (left), and in total along the conventional cell's axes (right).

#### Which phonons carry it

| Frequency (THz) | Particle conductivity at 300 K (mW/(m K)) |
| --- | --- |
| 0.00 to 0.96 | 260.0 |
| 0.96 to 1.92 | 51.4 |
| 1.92 to 2.89 | 14.2 |
| 2.89 to 3.85 | 8.0 |
| 3.85 to 4.81 | 7.3 |
| 4.81 to 5.77 | 3.3 |
| 5.77 to 6.74 | 3.6 |
| 6.74 to 7.70 | 2.9 |
| 7.70 to 8.66 | 2.3 |
| 8.66 to 9.62 | 3.6 |
| 9.62 to 10.59 | 2.9 |
| 10.59 to 11.55 | 0.2 |
| 11.55 to 12.51 | 0.0 |
| 12.51 to 13.47 | 0.0 |
| 13.47 to 14.43 | 0.0 |
| 14.43 to 15.40 | 0.0 |
| 15.40 to 16.36 | 0.0 |
| 16.36 to 17.32 | 0.2 |
| 17.32 to 18.28 | 6.2 |
| 18.28 to 19.25 | 15.9 |

| Mean free path up to (nm) | Share of the particle conductivity |
| --- | --- |
| 0.12 | 0.9% |
| 0.24 | 4.9% |
| 0.48 | 11.2% |
| 0.96 | 17.4% |
| 1.9 | 24.9% |
| 3.9 | 33.9% |
| 7.7 | 43.6% |
| 15 | 58.7% |
| 31 | 77.8% |

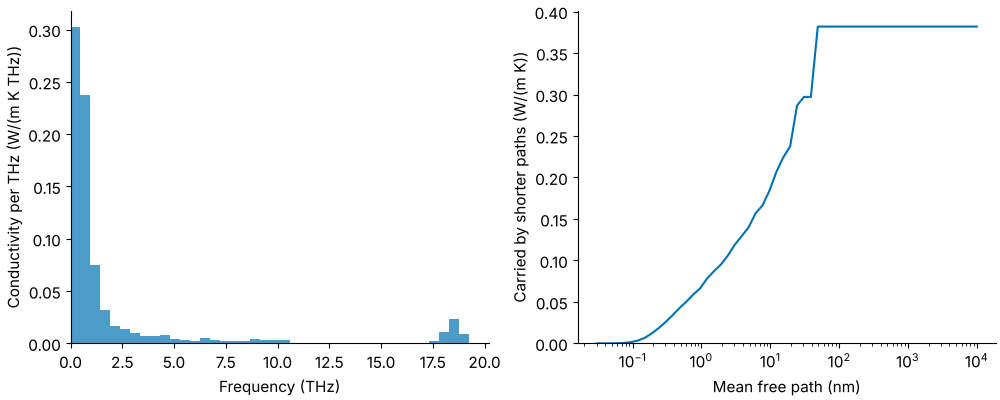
Which phonons of S8 carry the particle part of the conductivity at 300 K, by frequency (left) and accumulated over mean free path (right). Half of it comes from under 0.7 THz, and half from paths shorter than 10 nm.

Walls a distance L apart add a rate of about v/L to each mode. This is the mean conductivity with them, taking the terms between branches as unchanged, beside that of an isotopically pure crystal.

| T (K) | Large crystal | L = 10 nm | L = 30 nm | L = 100 nm | L = 1,000 nm | No isotopes |
| --- | --- | --- | --- | --- | --- | --- |
| 100 | 1.43 | 0.653 | 0.844 | 1.08 | 1.37 | 1.43 |
| 300 | 0.834 | 0.658 | 0.726 | 0.786 | 0.828 | 0.834 |
| 600 | 0.685 | 0.619 | 0.650 | 0.672 | 0.683 | 0.685 |

#### Convergence

At 300 K, as means over directions in W/(m K):

| Run | Wave vectors | Range of the constants (Å) | As particles | Between branches | Total |
| --- | --- | --- | --- | --- | --- |
| Main | 60 | 5.58 | 0.382 | 0.452 | 0.834 |
| Coarser mesh | 24 | 5.58 | 0.264 | 0.464 | 0.728 |
| Coarser mesh and shorter range | 24 | 4.58 | 0.278 | 0.462 | 0.741 |

The runs' differences give an error bar on the mean at 300 K. Where the finer mesh gives more, what a mesh misses is taken to go as its spacing.

| Source | Arithmetic | Change (W/(m K)) |
| --- | --- | --- |
| Mesh, carried on to an endless one | (0.834 − 0.728)/(∛(60/24) − 1) | 0.297 |
| Range of the constants | 0.741 − 0.728 | 0.013 |

The root of the sum of their squares is 0.297 W/(m K).

A finite mesh misses the longest sound waves, and relaxation times treat collisions that keep the crystal momentum as if they resisted the flow. Both tend to make the value too low, and leaving out four-phonon scattering and defects makes it too high.

### The polymorph's values

At 300 K the mean is 0.8 ± 0.3 W/(m K). That bar is the mean's alone, and covers the mesh and the range of the third-order constants, but those constants weren't tested against DFT for S8. It doesn't cover the harmonic supercell's size, four-phonon scattering, the shift of frequencies with temperature or defects, which may matter more.

At 300 K S8 conducts 0.765, 0.881 and 1.03 W/(m K) along its conventional axes a, b and c. Half of its particle part comes from mean free paths under 10 nm, and grains of 30 nm would bring the mean down to 0.726 W/(m K).

In S8 a coarser mesh changes the value at 300 K by −13%, so it isn't converged to better than that. In S8 a single mode and its images carry 22% of the particle part, which a finer mesh may change. With the force constants interpolated between the supercell's own wave vectors, S8 has imaginary modes down to 0.52i THz, which are left out of any sum that meets them. At q = (−3/10, −1/10, 1/10) in the conventional cell's reciprocal axes, interpolation gives 0.52i THz, and a supercell that holds that wave vector gives 0.54 THz. So that mode is an artefact of the interpolation. False softness tends to overstate the atoms' thermal motion, and makes other values that hang on the lowest modes less sure. In S8 41% of the rms force at 600 K isn't harmonic, so its values at that temperature and above are rough. No separate long-range electric term is added to the phonons, so the splitting of longitudinal from transverse optical modes is missing at Γ and rough near it. The values are for a perfect crystal, and assume that the phase survives at each temperature.





## Powder patterns and thermal motion of polymorph S8

DFT here is VASP in r²SCAN+rVV10.

The phonons here are calculated in the learned interatomic potential that was used for the structure search.

A powder pattern is how a laboratory would recognise the phase. The lines' places follow from the cell by Bragg's law, λ = 2d sin θ, and their strengths from the structure factor F = Σ f·exp(−2π² g·U·g)·exp(2πi g·r), summed over the atoms. Here g is the reciprocal vector of length 1/d, r an atom's place, U its tensor of mean square displacements, and f its scattering strength. For X-rays f starts at the atomic number and falls with sin θ/λ, and for neutrons it's a fixed length, which doesn't grow with the atomic number. Both come from standard tables for neutral, natural atoms. The wavelength is set to λ = 1.5406 Å (copper Kα₁) throughout.

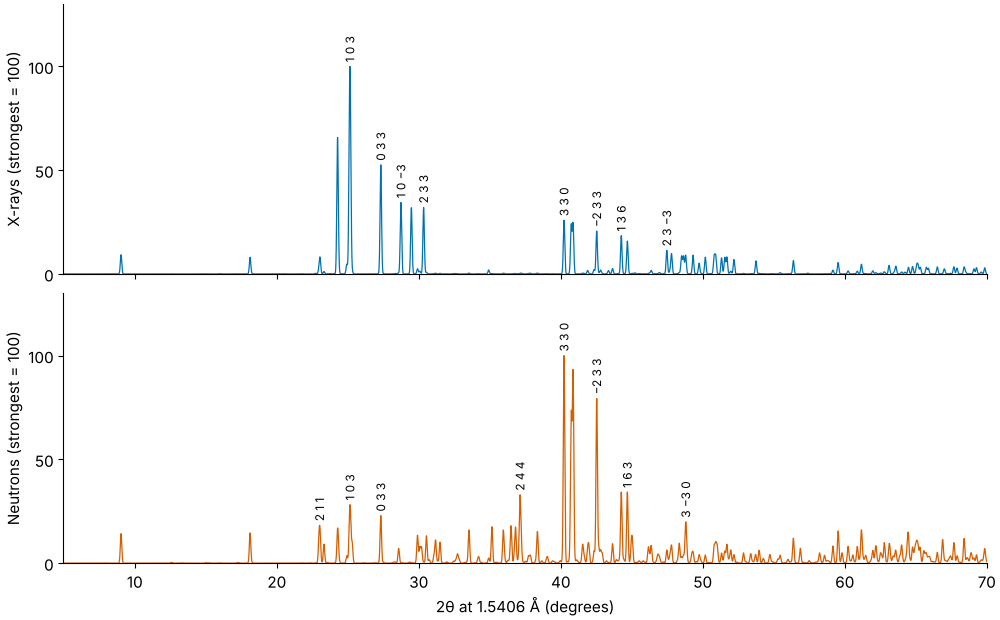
The calculated powder pattern of S8, for X-rays (top) and neutrons (bottom). Lines are given a full width of 0.12°, and some strong peaks are labelled, in the conventional cell of S8, by the reflection that adds the most at their top.

### Polymorph S8

DFT's static cell, in P-1, has a = 7.699, b = 12.077 and c = 12.202 Å, with α = 65.6°, β = 75.7° and γ = 73.7°. The thermal strain comes from the learned potential's phonons in twelve strained cells. To first order it is the elastic compliance times Σ E·γ/V, where E is a mode's energy with its zero-point part, γ its Grüneisen tensor and V the volume. At 300 K that gives 0.37%, 1.11% and 1.05% along a, b and c. The cell then has a = 7.727, b = 12.211 and c = 12.331 Å, with α = 65.5°, β = 75.2° and γ = 73.9°, which is 2.5% larger in volume. The fractional coordinates are left as DFT's.

#### Thermal motion

An atom of mass m has U = Σ E·e·e*/(m·ω²), averaged over the mesh's wave vectors and summed over the branches, where E is a mode's energy with its zero-point part and e the atom's part of its eigenvector. These come from the learned potential's harmonic phonons, on a mesh of 8×6×6. A finite mesh misses a little of the longest waves' motion. At 300 K the distinct sites have the following, in Å², with B = 8π²U for the mean.

| Element and Wyckoff letter | x | y | z | Least U | Middle | Greatest | Mean U | B |
| --- | --- | --- | --- | --- | --- | --- | --- | --- |
| F i | 0.8604 | 0.8158 | 0.8165 | 0.0121 | 0.0177 | 0.0255 | 0.0185 | 1.46 |
| F i | 0.3837 | 0.9801 | 0.6387 | 0.0136 | 0.0148 | 0.0193 | 0.0159 | 1.25 |
| F i | 0.6314 | 0.7439 | 0.0561 | 0.0110 | 0.0204 | 0.0424 | 0.0246 | 1.94 |
| F i | 0.1315 | 0.8846 | 0.9198 | 0.0108 | 0.0222 | 0.0343 | 0.0224 | 1.77 |
| F i | 0.8814 | 0.0936 | 0.8572 | 0.0167 | 0.0244 | 0.0321 | 0.0244 | 1.93 |
| F i | 0.3696 | 0.0289 | 0.9247 | 0.0145 | 0.0270 | 0.0308 | 0.0241 | 1.90 |
| F i | 0.2330 | 0.7673 | 0.7210 | 0.0186 | 0.0199 | 0.0409 | 0.0265 | 2.09 |
| F i | 0.8145 | 0.9385 | 0.5652 | 0.0154 | 0.0215 | 0.0247 | 0.0205 | 1.62 |
| F i | 0.8336 | 0.1952 | 0.5280 | 0.0131 | 0.0149 | 0.0456 | 0.0245 | 1.94 |
| F i | 0.3712 | 0.2977 | 0.3118 | 0.0135 | 0.0163 | 0.0194 | 0.0164 | 1.29 |
| F i | 0.6235 | 0.0722 | 0.7349 | 0.0110 | 0.0231 | 0.0242 | 0.0194 | 1.53 |
| F i | 0.1535 | 0.2209 | 0.5896 | 0.0105 | 0.0181 | 0.0464 | 0.0250 | 1.97 |
| F i | 0.8884 | 0.4250 | 0.5169 | 0.0193 | 0.0224 | 0.0333 | 0.0250 | 1.98 |
| F i | 0.3901 | 0.3554 | 0.5842 | 0.0162 | 0.0239 | 0.0359 | 0.0253 | 2.00 |
| F i | 0.6217 | 0.3039 | 0.7523 | 0.0152 | 0.0262 | 0.0310 | 0.0241 | 1.91 |
| F i | 0.1173 | 0.2552 | 0.8081 | 0.0190 | 0.0319 | 0.0337 | 0.0282 | 2.23 |
| F i | 0.8597 | 0.4581 | 0.7357 | 0.0106 | 0.0206 | 0.0549 | 0.0287 | 2.27 |
| F i | 0.3775 | 0.5693 | 0.6234 | 0.0105 | 0.0204 | 0.0427 | 0.0245 | 1.94 |
| F i | 0.6423 | 0.3484 | 0.0268 | 0.0160 | 0.0166 | 0.0224 | 0.0183 | 1.45 |
| F i | 0.1363 | 0.5275 | 0.8504 | 0.0133 | 0.0182 | 0.0237 | 0.0184 | 1.45 |
| F i | 0.2570 | 0.4205 | 0.0769 | 0.0232 | 0.0268 | 0.0417 | 0.0306 | 2.41 |
| Ba i | 0.5191 | 0.8307 | 0.8302 | 0.0127 | 0.0132 | 0.0155 | 0.0138 | 1.09 |
| Ba i | 0.0202 | 0.0013 | 0.6681 | 0.0099 | 0.0115 | 0.0129 | 0.0114 | 0.90 |
| Ba i | 0.5439 | 0.1627 | 0.4955 | 0.0104 | 0.0121 | 0.0126 | 0.0117 | 0.92 |
| Ba i | 0.0176 | 0.3154 | 0.3368 | 0.0111 | 0.0115 | 0.0155 | 0.0127 | 1.00 |
| Ba i | 0.9869 | 0.3454 | 0.0001 | 0.0112 | 0.0126 | 0.0171 | 0.0136 | 1.07 |
| Ba i | 0.4858 | 0.5070 | 0.8409 | 0.0116 | 0.0139 | 0.0148 | 0.0134 | 1.06 |
| Au i | 0.5034 | 0.8339 | 0.1626 | 0.0098 | 0.0123 | 0.0148 | 0.0123 | 0.97 |
| Au a | 0.0000 | 0.0000 | 0.0000 | 0.0094 | 0.0113 | 0.0168 | 0.0125 | 0.99 |
| Au i | 0.0039 | 0.3394 | 0.6617 | 0.0091 | 0.0120 | 0.0194 | 0.0135 | 1.06 |
| Au h | 0.5000 | 0.5000 | 0.5000 | 0.0088 | 0.0127 | 0.0163 | 0.0126 | 0.99 |

| T (K) | Mean U of F | Mean U of Ba | Mean U of Au |
| --- | --- | --- | --- |
| 0 | 0.0049 | 0.0015 | 0.0013 |
| 100 | 0.0092 | 0.0045 | 0.0044 |
| 200 | 0.0159 | 0.0086 | 0.0086 |
| 300 | 0.0231 | 0.0128 | 0.0128 |
| 400 | 0.0304 | 0.0170 | 0.0170 |
| 600 | 0.0452 | 0.0254 | 0.0254 |
| 900 | 0.0675 | 0.0381 | 0.0381 |

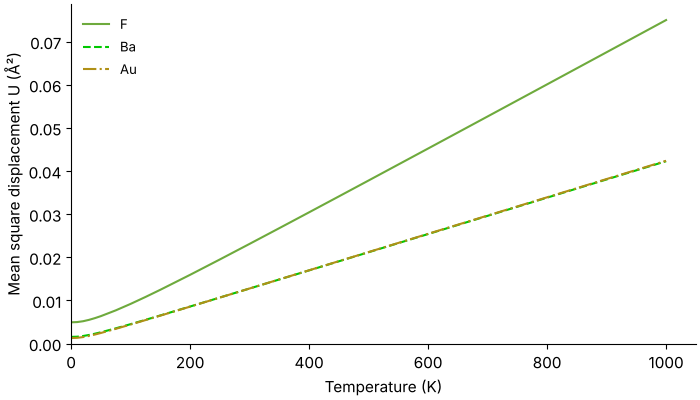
The harmonic mean square displacement along one direction in S8, averaged over directions and over each element's atoms. What remains at 0 K is zero-point motion.

#### The strongest X-ray line, worked through

For 2 0 0, d = 3.6633 Å, so 2θ = 24.28° and sin θ/λ = 0.1365 per Å. Each element's sum is over its atoms in the calculated cell of 60, and holds their phases and thermal factors.

| Element | f (electrons) | Sum, real part | Imaginary part |
| --- | --- | --- | --- |
| F | 7.78 | −7.316 | 0.000 |
| Ba | 48.72 | 11.263 | 0.000 |
| Au | 72.47 | 5.892 | 0.000 |

Adding f times each sum gives |F| = 918.9 electrons. The line's strength is |F|² times the number of equivalent reflections, 2, times the Lorentz and polarisation factor (1 + cos²2θ)/(sin²θ·cos θ) = 42.4. Neutrons have the same form without the factor 1 + cos²2θ.

#### Lines

From 2θ = 3.1° to 70°, 192 distinct reflections reach 1% of the strongest for X-rays or for neutrons. These are the 150 strongest. Reflections that overlap are listed apart.

| h k l | d (Å) | 2θ (°) | Equivalents | X-ray F (electrons) | X-ray strength (strongest = 100) | Neutron F (fm) | Neutron strength (strongest = 100) |
| --- | --- | --- | --- | --- | --- | --- | --- |
| 0 1 1 | 9.7839 | 9.03 | 2 | 127.3 | 14.5 | 22.9 | 14.3 |
| 0 2 2 | 4.8919 | 18.12 | 2 | 240.4 | 12.6 | 46.1 | 14.6 |
| 1 2 −1 | 3.8682 | 22.97 | 2 | 165.8 | 3.7 | 50.2 | 10.9 |
| 2 1 1 | 3.8561 | 23.05 | 2 | 292.6 | 11.3 | 54.0 | 12.5 |
| 1 −1 2 | 3.8108 | 23.32 | 2 | 120.0 | 1.9 | 46.8 | 9.2 |
| 2 0 0 | 3.6633 | 24.28 | 2 | 918.9 | 100.0 | 60.7 | 14.3 |
| 1 1 −2 | 3.6544 | 24.34 | 2 | 214.9 | 5.4 | 34.9 | 4.7 |
| 1 −2 1 | 3.5687 | 24.93 | 2 | 255.1 | 7.3 | 31.0 | 3.6 |
| 1 3 0 | 3.5428 | 25.12 | 2 | 933.4 | 96.1 | 65.9 | 15.8 |
| 1 0 3 | 3.5335 | 25.18 | 2 | 942.4 | 97.4 | 72.3 | 18.9 |
| 2 2 2 | 3.5163 | 25.31 | 2 | 129.8 | 1.8 | 51.3 | 9.4 |
| 0 3 3 | 3.2613 | 27.32 | 2 | 943.1 | 82.1 | 86.0 | 22.9 |
| −2 1 1 | 3.1208 | 28.58 | 2 | 60.5 | 0.3 | 44.3 | 5.6 |
| 1 0 −3 | 3.1035 | 28.74 | 2 | 806.5 | 53.9 | 7.6 | 0.2 |
| 1 −3 0 | 3.0279 | 29.48 | 2 | 796.5 | 49.8 | 4.8 | 0.1 |
| 1 1 4 | 2.9852 | 29.91 | 2 | 227.3 | 3.9 | 71.5 | 13.4 |
| 1 4 1 | 2.9695 | 30.07 | 2 | 166.7 | 2.1 | 53.7 | 7.5 |
| 0 1 4 | 2.9577 | 30.19 | 2 | 44.2 | 0.1 | 53.9 | 7.5 |
| 2 3 3 | 2.9437 | 30.34 | 2 | 823.2 | 50.0 | 13.6 | 0.5 |
| 2 2 −1 | 2.9251 | 30.54 | 2 | 127.5 | 1.2 | 72.5 | 13.2 |
| 2 3 0 | 2.8765 | 31.07 | 2 | 53.1 | 0.2 | 36.3 | 3.2 |
| 2 −1 2 | 2.8661 | 31.18 | 2 | 88.7 | 0.5 | 66.9 | 10.8 |
| 2 0 3 | 2.8385 | 31.49 | 2 | 81.6 | 0.5 | 65.2 | 10.1 |
| 2 1 −2 | 2.7340 | 32.73 | 2 | 0.4 | 0.0 | 40.4 | 3.6 |
| 2 −2 1 | 2.6702 | 33.53 | 2 | 109.0 | 0.7 | 86.9 | 15.9 |
| 2 4 1 | 2.6195 | 34.20 | 2 | 3.9 | 0.0 | 35.6 | 2.6 |
| −2 2 2 | 2.5672 | 34.92 | 2 | 232.7 | 2.9 | 35.5 | 2.5 |
| −1 1 4 | 2.5510 | 35.15 | 2 | 80.0 | 0.3 | 95.3 | 17.6 |
| −1 4 1 | 2.4959 | 35.95 | 2 | 102.8 | 0.5 | 92.0 | 15.7 |
| 1 2 5 | 2.4601 | 36.49 | 2 | 1.7 | 0.0 | 98.4 | 17.5 |
| 0 4 −1 | 2.4450 | 36.73 | 2 | 61.4 | 0.2 | 38.6 | 2.7 |
| 1 5 2 | 2.4395 | 36.81 | 2 | 47.6 | 0.1 | 95.7 | 16.2 |
| 2 4 4 | 2.4196 | 37.13 | 2 | 14.7 | 0.0 | 130.0 | 29.5 |
| 2 0 −3 | 2.4141 | 37.21 | 2 | 86.9 | 0.4 | 60.5 | 6.4 |
| 0 2 5 | 2.3824 | 37.73 | 2 | 80.8 | 0.3 | 43.9 | 3.3 |
| 3 3 1 | 2.3753 | 37.85 | 2 | 106.2 | 0.5 | 34.2 | 2.0 |
| 0 5 2 | 2.3452 | 38.35 | 2 | 117.1 | 0.6 | 87.2 | 12.5 |
| 3 3 0 | 2.2400 | 40.23 | 2 | 1007.2 | 40.4 | 257.2 | 100.0 |
| 3 4 2 | 2.2171 | 40.66 | 2 | 97.8 | 0.4 | 38.1 | 2.1 |
| 0 3 −3 | 2.2133 | 40.73 | 2 | 963.5 | 36.0 | 207.2 | 63.5 |
| 3 2 −1 | 2.2131 | 40.74 | 2 | 55.4 | 0.1 | 60.1 | 5.3 |
| 3 0 3 | 2.2065 | 40.86 | 2 | 983.1 | 37.2 | 247.3 | 89.9 |
| 3 −1 2 | 2.1725 | 41.53 | 2 | 99.2 | 0.4 | 75.7 | 8.2 |
| 0 2 −4 | 2.1669 | 41.65 | 2 | 71.4 | 0.2 | 45.3 | 2.9 |
| 3 4 1 | 2.1550 | 41.89 | 2 | 264.0 | 2.5 | 64.3 | 5.8 |
| 0 4 −2 | 2.1507 | 41.97 | 2 | 23.5 | 0.0 | 71.3 | 7.1 |
| 3 1 4 | 2.1330 | 42.34 | 2 | 300.4 | 3.2 | 62.7 | 5.4 |
| −2 3 3 | 2.1239 | 42.53 | 2 | 955.8 | 32.2 | 239.3 | 78.4 |
| 1 4 −2 | 2.1170 | 42.67 | 2 | 122.3 | 0.5 | 69.2 | 6.5 |
| −1 2 5 | 2.1110 | 42.80 | 2 | 287.2 | 2.9 | 65.3 | 5.8 |
| 1 −2 4 | 2.1055 | 42.92 | 2 | 89.4 | 0.3 | 55.7 | 4.2 |
| 3 1 −2 | 2.0854 | 43.35 | 2 | 272.4 | 2.5 | 15.9 | 0.3 |
| −1 5 2 | 2.0723 | 43.64 | 2 | 348.7 | 4.0 | 84.7 | 9.4 |
| 1 3 6 | 2.0449 | 44.26 | 2 | 886.8 | 25.3 | 159.6 | 32.5 |
| 3 −2 1 | 2.0445 | 44.27 | 2 | 331.4 | 3.5 | 33.3 | 1.4 |
| 1 6 3 | 2.0263 | 44.69 | 2 | 878.3 | 24.3 | 163.6 | 33.6 |
| 1 −1 5 | 2.0144 | 44.96 | 2 | 49.1 | 0.1 | 79.6 | 7.9 |
| 1 5 −1 | 2.0112 | 45.04 | 2 | 42.2 | 0.1 | 84.0 | 8.7 |
| 0 3 6 | 1.9651 | 46.16 | 2 | 74.5 | 0.2 | 74.4 | 6.6 |
| 0 5 5 | 1.9568 | 46.36 | 2 | 301.9 | 2.6 | 84.0 | 8.3 |
| 0 6 3 | 1.9382 | 46.84 | 2 | 47.9 | 0.1 | 56.5 | 3.7 |
| 2 4 −2 | 1.9341 | 46.94 | 2 | 195.2 | 1.1 | 49.8 | 2.9 |
| 2 3 −3 | 1.9140 | 47.46 | 2 | 752.1 | 15.5 | 69.8 | 5.5 |
| 4 1 1 | 1.9136 | 47.47 | 2 | 275.0 | 2.1 | 13.5 | 0.2 |
| 2 −2 4 | 1.9054 | 47.69 | 2 | 273.0 | 2.0 | 55.3 | 3.4 |
| 3 0 −3 | 1.9014 | 47.80 | 2 | 743.3 | 14.9 | 85.4 | 8.2 |
| 2 5 −1 | 1.8812 | 48.34 | 2 | 179.1 | 0.8 | 92.8 | 9.5 |
| 2 −3 3 | 1.8754 | 48.50 | 2 | 713.2 | 13.3 | 51.2 | 2.9 |
| 4 3 3 | 1.8705 | 48.64 | 2 | 710.9 | 13.1 | 57.2 | 3.5 |
| 2 −1 5 | 1.8652 | 48.79 | 2 | 106.6 | 0.3 | 85.2 | 7.8 |
| 3 −3 0 | 1.8650 | 48.79 | 2 | 725.0 | 13.6 | 87.8 | 8.3 |
| 1 0 6 | 1.8627 | 48.85 | 2 | 67.2 | 0.1 | 77.4 | 6.5 |
| 1 6 0 | 1.8499 | 49.21 | 2 | 66.6 | 0.1 | 54.1 | 3.1 |
| 0 0 6 | 1.8464 | 49.31 | 2 | 748.4 | 14.1 | 66.8 | 4.7 |
| 4 0 0 | 1.8316 | 49.74 | 2 | 570.1 | 8.0 | 59.9 | 3.8 |
| 0 6 0 | 1.8167 | 50.17 | 2 | 721.4 | 12.6 | 61.2 | 3.9 |
| 3 6 3 | 1.7959 | 50.80 | 2 | 745.1 | 13.1 | 87.5 | 7.7 |
| 3 3 6 | 1.7923 | 50.91 | 2 | 751.4 | 13.2 | 92.9 | 8.7 |
| −2 4 4 | 1.7888 | 51.01 | 2 | 60.1 | 0.1 | 86.8 | 7.6 |
| −1 3 6 | 1.7789 | 51.32 | 2 | 725.1 | 12.1 | 69.8 | 4.8 |
| 2 6 0 | 1.7714 | 51.55 | 2 | 724.0 | 11.9 | 69.9 | 4.8 |
| 2 0 6 | 1.7668 | 51.70 | 2 | 745.2 | 12.6 | 90.7 | 8.1 |
| 4 4 4 | 1.7581 | 51.97 | 2 | 293.2 | 1.9 | 78.6 | 6.0 |
| −1 6 3 | 1.7512 | 52.19 | 2 | 699.9 | 10.8 | 64.6 | 4.0 |
| 1 4 7 | 1.7305 | 52.87 | 2 | 135.3 | 0.4 | 69.6 | 4.6 |
| 1 7 4 | 1.7151 | 53.38 | 2 | 109.5 | 0.3 | 67.3 | 4.2 |
| −4 1 1 | 1.7051 | 53.71 | 2 | 89.1 | 0.2 | 59.1 | 3.2 |
| 2 6 6 | 1.7042 | 53.74 | 2 | 684.0 | 9.7 | 30.9 | 0.9 |
| 2 1 −5 | 1.6977 | 53.97 | 2 | 122.0 | 0.3 | 79.9 | 5.8 |
| 4 2 5 | 1.6762 | 54.72 | 2 | 57.3 | 0.1 | 65.9 | 3.9 |
| 2 −5 1 | 1.6558 | 55.45 | 2 | 211.5 | 0.9 | 63.8 | 3.6 |
| 0 6 6 | 1.6306 | 56.38 | 2 | 731.2 | 9.9 | 114.4 | 11.2 |
| 4 5 5 | 1.6177 | 56.87 | 2 | 36.3 | 0.0 | 90.9 | 7.0 |
| 3 2 −4 | 1.5837 | 58.21 | 2 | 15.5 | 0.0 | 63.3 | 3.2 |
| 4 6 3 | 1.5827 | 58.25 | 2 | 26.6 | 0.0 | 49.9 | 2.0 |
| 4 3 6 | 1.5747 | 58.57 | 2 | 65.1 | 0.1 | 65.9 | 3.5 |
| −4 2 2 | 1.5604 | 59.16 | 2 | 403.8 | 2.7 | 96.0 | 7.3 |
| 2 0 −6 | 1.5517 | 59.53 | 2 | 714.5 | 8.4 | 132.4 | 13.8 |
| 3 −4 2 | 1.5450 | 59.81 | 2 | 52.3 | 0.0 | 73.6 | 4.2 |
| −2 5 5 | 1.5353 | 60.23 | 2 | 372.6 | 2.2 | 99.8 | 7.7 |
| −1 4 7 | 1.5276 | 60.56 | 2 | 58.0 | 0.1 | 68.9 | 3.6 |
| −3 2 5 | 1.5204 | 60.88 | 2 | 357.9 | 2.0 | 91.4 | 6.3 |
| 2 −6 0 | 1.5139 | 61.17 | 2 | 686.6 | 7.3 | 142.6 | 15.3 |
| −1 7 4 | 1.5072 | 61.47 | 2 | 37.9 | 0.0 | 62.4 | 2.9 |
| −3 5 2 | 1.4962 | 61.97 | 2 | 388.7 | 2.3 | 86.9 | 5.6 |
| 2 2 8 | 1.4926 | 62.14 | 2 | 118.2 | 0.2 | 60.3 | 2.7 |
| 1 5 8 | 1.4913 | 62.20 | 2 | 225.5 | 0.8 | 83.7 | 5.1 |
| 2 8 2 | 1.4847 | 62.51 | 2 | 196.2 | 0.6 | 75.5 | 4.2 |
| 3 1 −5 | 1.4825 | 62.61 | 2 | 122.5 | 0.2 | 63.1 | 2.9 |
| 0 2 8 | 1.4789 | 62.78 | 2 | 212.2 | 0.7 | 78.2 | 4.4 |
| 1 8 5 | 1.4788 | 62.78 | 2 | 263.0 | 1.0 | 86.5 | 5.4 |
| 4 6 6 | 1.4719 | 63.11 | 2 | 662.7 | 6.3 | 96.8 | 6.7 |
| 2 7 7 | 1.4706 | 63.18 | 2 | 139.6 | 0.3 | 79.2 | 4.5 |
| 4 4 −2 | 1.4625 | 63.56 | 2 | 270.8 | 1.0 | 72.3 | 3.7 |
| 5 3 0 | 1.4618 | 63.60 | 2 | 592.6 | 5.0 | 61.5 | 2.7 |
| 4 4 7 | 1.4563 | 63.87 | 2 | 40.3 | 0.0 | 67.2 | 3.2 |
| 1 5 −4 | 1.4539 | 63.98 | 2 | 149.7 | 0.3 | 63.6 | 2.9 |
| 0 8 2 | 1.4535 | 64.01 | 2 | 287.3 | 1.2 | 87.1 | 5.3 |
| 3 −5 1 | 1.4457 | 64.39 | 2 | 71.0 | 0.1 | 86.1 | 5.2 |
| 1 4 −5 | 1.4441 | 64.47 | 2 | 179.4 | 0.4 | 112.8 | 8.9 |
| 5 0 3 | 1.4438 | 64.49 | 2 | 573.1 | 4.5 | 56.6 | 2.2 |
| 4 6 0 | 1.4382 | 64.77 | 2 | 635.6 | 5.5 | 93.8 | 6.1 |
| 5 5 2 | 1.4352 | 64.92 | 2 | 77.5 | 0.1 | 86.2 | 5.1 |
| 3 5 8 | 1.4339 | 64.99 | 2 | 121.8 | 0.2 | 55.6 | 2.1 |
| 4 −2 4 | 1.4331 | 65.03 | 2 | 339.3 | 1.6 | 76.0 | 4.0 |
| 1 6 −3 | 1.4322 | 65.07 | 2 | 642.4 | 5.6 | 83.3 | 4.8 |
| 3 8 5 | 1.4310 | 65.14 | 2 | 168.0 | 0.4 | 72.6 | 3.6 |
| 1 −3 6 | 1.4304 | 65.17 | 2 | 638.3 | 5.5 | 76.4 | 4.0 |
| 1 −5 4 | 1.4280 | 65.29 | 2 | 260.0 | 0.9 | 100.2 | 6.9 |
| 4 3 −3 | 1.4273 | 65.32 | 2 | 562.1 | 4.2 | 16.3 | 0.2 |
| 5 2 5 | 1.4228 | 65.56 | 2 | 43.2 | 0.0 | 72.5 | 3.6 |
| −4 1 4 | 1.4209 | 65.65 | 2 | 64.9 | 0.1 | 63.5 | 2.7 |
| 4 0 6 | 1.4193 | 65.74 | 2 | 608.0 | 4.9 | 77.0 | 4.0 |
| −4 3 3 | 1.4165 | 65.88 | 2 | 563.7 | 4.2 | 56.9 | 2.2 |
| 3 8 2 | 1.4147 | 65.98 | 2 | 93.9 | 0.1 | 61.6 | 2.6 |
| 1 3 −6 | 1.4046 | 66.51 | 2 | 641.3 | 5.3 | 87.2 | 5.1 |
| 0 7 7 | 1.3977 | 66.89 | 2 | 79.6 | 0.1 | 119.9 | 9.5 |
| 4 −3 3 | 1.3955 | 67.01 | 2 | 550.1 | 3.8 | 40.4 | 1.1 |
| 1 −2 7 | 1.3877 | 67.43 | 2 | 174.5 | 0.4 | 63.8 | 2.7 |
| 1 −6 3 | 1.3833 | 67.68 | 2 | 615.6 | 4.7 | 85.9 | 4.8 |
| 4 7 1 | 1.3831 | 67.69 | 2 | 216.9 | 0.6 | 75.9 | 3.8 |
| 5 6 3 | 1.3794 | 67.90 | 2 | 588.6 | 4.3 | 67.6 | 3.0 |
| 3 0 −6 | 1.3708 | 68.38 | 2 | 12.8 | 0.0 | 58.1 | 2.2 |
| 5 3 6 | 1.3704 | 68.40 | 2 | 583.2 | 4.1 | 69.5 | 3.1 |
| 4 1 7 | 1.3703 | 68.41 | 2 | 293.1 | 1.0 | 99.1 | 6.3 |
| −1 8 2 | 1.3620 | 68.88 | 2 | 24.3 | 0.0 | 58.9 | 2.2 |
| 3 7 −1 | 1.3608 | 68.95 | 2 | 92.2 | 0.1 | 59.2 | 2.2 |
| −3 3 6 | 1.3584 | 69.09 | 2 | 566.0 | 3.8 | 55.6 | 2.0 |
| 2 3 9 | 1.3553 | 69.27 | 2 | 628.0 | 4.7 | 78.4 | 3.9 |
| 2 9 3 | 1.3454 | 69.85 | 2 | 622.1 | 4.5 | 95.9 | 5.7 |

### Limits

As a test, six supercells were drawn from the harmonic phonons' own distribution of displacements, with zero-point motion. This is the rms force that the harmonic constants miss in them, as a share of the whole, at the first of 100, 300 and 600 K where it passes 40%. A large share need not shift an element's mean frequency much.

| T (K) | All atoms of S8 | F | Ba | Au |
| --- | --- | --- | --- | --- |
| 600 | 41% | 43% | 47% | 32% |

Texture, absorption, anomalous scattering and diffuse scattering are left out. With the force constants interpolated between the supercell's own wave vectors, S8 has imaginary modes down to 0.52i THz, which are left out of any sum that meets them. At q = (−3/10, −1/10, 1/10) in the conventional cell's reciprocal axes, interpolation gives 0.52i THz, and a supercell that holds that wave vector gives 0.54 THz. So that mode is an artefact of the interpolation. False softness tends to overstate the atoms' thermal motion, and makes other values that hang on the lowest modes less sure. In S8 41% of the rms force at 600 K isn't harmonic, so its values at that temperature and above are rough. No separate long-range electric term is added to the phonons, so the splitting of longitudinal from transverse optical modes is missing at Γ and rough near it.
